# Simulated properties of BaSrHgPbO4, polymorph S161

The nominal charges in BaSrHgPbO4 are Ba +2, Sr +2, Hg +2, Pb +2 and O -2. A structure search gave the polymorphs and their orderings their names. “The learned potential” is the interatomic potential of that search. Our DFT code, like VASP, is a plane-wave DFT code. These logs supplement a report on the compound, whose other calculations supply the inputs that aren't derived here.

S161, an ordered state, as relaxed in r²SCAN+rVV10 with no U, in fractional coordinates:
P21; a 7.408, b 5.401, c 7.814, α 90.0, β 107.0, γ 90.0
Ba 2a 0.166 0.548 0.138
Sr 2a 0.473 0.550 0.642
Hg 2a 0.980 0.547 0.630
Pb 2a 0.333 0.052 0.859
O 2a 0.401 0.656 0.929
O 2a 0.162 0.047 0.183
O 2a 0.140 0.549 0.464
O 2a 0.487 0.051 0.659
Ba has 6 O at 2.59–2.94 Å; Sr has 6 O at 2.45–2.71 Å; Hg has 2 O at 2.00–2.03 Å; Pb has 3 O at 2.20–2.25 Å.
By those neighbours, the Ba polyhedra share corners and edges with one another and form chains; the Sr polyhedra share corners and edges with one another and form chains; no two Hg share an anion; the Pb polyhedra share corners with one another and form chains. All the bonds between cations and anions together form a three-dimensional network.

A calculation below may use another cell or other axes, or relax the structure again.

## Charges and bonding of BaSrHgPbO4 in polymorph S161

It is one ordered structure, in space group P21.

Bader's analysis divides space at the surfaces across which the electron density has no gradient, so that each nucleus has a basin. The basins were found in the density of all electrons, rebuilt from the projector-augmented waves, with the weights of Yu and Trinkle in critic2. The smooth valence density was then added up in them, since a grid can't resolve the cusps at the nuclei.

The cell has 16 atoms, and these vectors in Å, which fix the axes x, y and z and all fractional coordinates: a₁ = (0.0000, -5.4009, 0.0000); a₂ = (-7.4082, 0.0000, -0.0044); a₃ = (2.2916, 0.0000, -7.4699). The density is that of r²SCAN+rVV10 in VASP at 600 eV, on a 4×4×3 mesh of k-points, and is tabulated on a grid of 80×108×120 points.

```
       N       E                     dE             d eps       ncg     rms          rms(c)
DAV:   1    -0.380152617796E+03   -0.38015E+03   -0.63465E+00  6032   0.258E+01    0.140E+01
DAV:   2    -0.379974963827E+03    0.17765E+00   -0.80914E-01  6264   0.123E+01    0.884E+00
DAV:   3    -0.379991481032E+03   -0.16517E-01   -0.42273E-01  7432   0.477E+00    0.117E+00
DAV:   4    -0.379979246888E+03    0.12234E-01   -0.95749E-02  6880   0.360E+00    0.925E-01
DAV:   5    -0.379979795344E+03   -0.54846E-03   -0.10452E-02  6936   0.118E+00    0.387E-01
DAV:   6    -0.379979763994E+03    0.31350E-04   -0.19966E-03  6992   0.411E-01    0.225E-01
DAV:   7    -0.379979700411E+03    0.63583E-04   -0.56092E-04  7440   0.161E-01    0.161E-01
DAV:   8    -0.379979716381E+03   -0.15970E-04   -0.17501E-04  6408   0.101E-01    0.529E-02
DAV:   9    -0.379979712373E+03    0.40079E-05   -0.16302E-05  3992   0.397E-02
   1 F= -.37997971E+03 E0= -.37997971E+03  d E =-.693752E-14
```

This is critic2's table, with the atoms in order of atomic number. Volumes are in bohr³, each of 0.14818 Å³. The last column has the valence electrons in each basin, and the columns cp, ncp and mult, which label the sites, aren't used. Nor are Pop and Lap, the sums of the whole density and its Laplacian, which the cusps spoil.

```
* Integrated atomic properties
# Integrable properties 1 to 4
# Id   cp   ncp   Name  Z   mult     Volume            Pop             Lap          electrons
  1    1    1      O    8   --   1.01311153E+02  9.24442286E+00 -1.53439262E+01  7.28996977E+00
  2    2    1      O    8   --   1.01311153E+02  9.24442286E+00 -1.53439262E+01  7.28996977E+00
  3    3    2      O    8   --   1.01906749E+02  9.21176201E+00 -7.88556548E-01  7.23527215E+00
  4    4    2      O    8   --   1.01906749E+02  9.21176201E+00 -7.88556549E-01  7.23527215E+00
  5    5    3      O    8   --   1.01257432E+02  9.17466677E+00  3.63246764E+00  7.16169224E+00
  6    6    3      O    8   --   1.01257432E+02  9.17466677E+00  3.63246764E+00  7.16169224E+00
  7    7    4      O    8   --   1.09094183E+02  9.38347733E+00  1.58291465E+01  7.37046103E+00
  8    8    4      O    8   --   1.09094183E+02  9.38347733E+00  1.58291465E+01  7.37046103E+00
  9    9    5      Sr   38  --   1.16113470E+02  5.95844475E+01 -1.12031532E+01  8.41512182E+00
  10   10   5      Sr   38  --   1.16113470E+02  5.95844475E+01 -1.12031532E+01  8.41512182E+00
  11   11   6      Ba   56  --   1.60764731E+02  5.32563810E+01  4.74105262E+00  8.46670345E+00
  12   12   6      Ba   56  --   1.60764731E+02  5.32563810E+01  4.74105262E+00  8.46670345E+00
  13   13   7      Hg   80  --   1.54065473E+02  7.84415044E+01 -4.24131936E+00  1.92046733E+01
  14   14   7      Hg   80  --   1.54065473E+02  7.84415044E+01 -4.24131936E+00  1.92046733E+01
  15   15   8      Pb   82  --   1.64129076E+02  9.44005074E+01  7.37428854E+00  1.48561057E+01
  16   16   8      Pb   82  --   1.64129076E+02  9.44005074E+01  7.37428854E+00  1.48561057E+01
------------------------------------------------------------------------------------------------
  Sum                            2.01728453E+03  6.45394339E+02 -2.22231122E-11  1.59999999E+02
```

critic2 took 2.5 s, reading the grids included, with 16 threads (AMD EPYC).

The basins hold 160.000 of the cell's 160 valence electrons, and fill 298.93 of its 298.93 Å³. An atom's charge is the valence count that the calculation gives it, less the electrons N in its basin. Its radius is that of a sphere of the basin's volume.

| Site | Atoms | Fractional position | Valence | N | Charge (e) | Volume (Å³) | Radius (Å) |
| --- | --- | --- | --- | --- | --- | --- | --- |
| Ba | 2 | 0.952 0.834 0.862 | 10 | 8.467 | +1.533 | 23.82 | 1.78 |
| Sr | 2 | 0.950 0.527 0.358 | 10 | 8.415 | +1.585 | 17.21 | 1.60 |
| Hg | 2 | 0.953 0.020 0.370 | 20 | 19.205 | +0.795 | 22.83 | 1.76 |
| Pb | 2 | 0.448 0.667 0.141 | 16 | 14.856 | +1.144 | 24.32 | 1.80 |
| O1 | 2 | 0.844 0.599 0.071 | 6 | 7.290 | -1.290 | 15.01 | 1.53 |
| O2 | 2 | 0.453 0.838 0.817 | 6 | 7.235 | -1.235 | 15.10 | 1.53 |
| O3 | 2 | 0.951 0.860 0.536 | 6 | 7.162 | -1.162 | 15.00 | 1.53 |
| O4 | 2 | 0.449 0.513 0.341 | 6 | 7.370 | -1.370 | 16.17 | 1.57 |

For an error bar the charges were found again in r²SCAN with lighter settings: 500 eV, a 2×2×2 mesh, a grid of 64×90×96 points and no rVV10.

```
* Integrated atomic properties
# Integrable properties 1 to 4
# Id   cp   ncp   Name  Z   mult     Volume            Pop             Lap          electrons
  1    1    1      O    8   --   1.01318098E+02  9.56005196E+00  3.92321059E-01  7.29137054E+00
  2    2    1      O    8   --   1.01318098E+02  9.56005196E+00  3.92321059E-01  7.29137054E+00
  3    3    2      O    8   --   1.01946943E+02  9.21122450E+00 -2.15484256E+00  7.23820935E+00
  4    4    2      O    8   --   1.01946943E+02  9.21122450E+00 -2.15484256E+00  7.23820935E+00
  5    5    3      O    8   --   1.01255307E+02  9.11594771E+00  5.17845965E+00  7.16159864E+00
  6    6    3      O    8   --   1.01255307E+02  9.11594771E+00  5.17845965E+00  7.16159864E+00
  7    7    4      O    8   --   1.09064585E+02  9.38053094E+00  1.84161661E+00  7.37261788E+00
  8    8    4      O    8   --   1.09064585E+02  9.38053094E+00  1.84161661E+00  7.37261788E+00
  9    9    5      Sr   38  --   1.16116823E+02  3.48089038E+01 -6.88274942E-01  8.41203209E+00
  10   10   5      Sr   38  --   1.16116823E+02  3.48089038E+01 -6.88274942E-01  8.41203209E+00
  11   11   6      Ba   56  --   1.60828611E+02  5.72669037E+01 -1.02570813E+01  8.46400056E+00
  12   12   6      Ba   56  --   1.60828611E+02  5.72669037E+01 -1.02570813E+01  8.46400056E+00
  13   13   7      Hg   80  --   1.53984758E+02  7.46508796E+01  4.74705425E-02  1.92043969E+01
  14   14   7      Hg   80  --   1.53984758E+02  7.46508796E+01  4.74705412E-02  1.92043969E+01
  15   15   8      Pb   82  --   1.64127143E+02  7.42204355E+01  5.64033096E+00  1.48557772E+01
  16   16   8      Pb   82  --   1.64127143E+02  7.42204355E+01  5.64033096E+00  1.48557772E+01
------------------------------------------------------------------------------------------------
  Sum                            2.01728453E+03  5.56429755E+02  5.77227155E-12  1.60000006E+02
```

critic2 took 1.2 s, reading the grids included, with 16 threads (AMD EPYC).

Then they were found with those settings in the hybrid HSE06.

```
       N       E                     dE             d eps       ncg     rms          rms(c)
DAV:   1    -0.114641887112E+03   -0.11464E+03   -0.67086E+00  2248   0.425E+01    0.541E+00
DAV:   2    -0.114647144856E+03   -0.52577E-02   -0.59440E-01  2572   0.697E+00    0.726E+00
DAV:   3    -0.114601514597E+03    0.45630E-01   -0.80776E-02  2210   0.426E+00    0.696E+00
DAV:   4    -0.114584732063E+03    0.16783E-01   -0.33159E-02  1926   0.257E+00    0.575E+00
DAV:   5    -0.114578693820E+03    0.60382E-02   -0.10656E-02  1498   0.141E+00    0.445E+00
DAV:   6    -0.114576440079E+03    0.22537E-02   -0.38208E-03  1310   0.835E-01    0.343E+00
DAV:   7    -0.114575697888E+03    0.74219E-03   -0.24797E-03  1354   0.522E-01    0.275E+00
DAV:   8    -0.114575407665E+03    0.29022E-03   -0.79635E-04  1046   0.383E-01    0.209E+00
DAV:   9    -0.114575282114E+03    0.12555E-03   -0.42793E-04   900   0.274E-01    0.160E+00
DAV:  10    -0.114575235449E+03    0.46665E-04   -0.30154E-04   846   0.219E-01    0.122E+00
DAV:  11    -0.114575230237E+03    0.52122E-05   -0.27754E-04   808   0.167E-01    0.942E-01
DAV:  12    -0.114575236797E+03   -0.65599E-05   -0.17757E-04   808   0.166E-01    0.719E-01
DAV:  13    -0.114575245712E+03   -0.89147E-05   -0.13852E-04   808   0.130E-01    0.559E-01
DAV:  14    -0.114575255758E+03   -0.10046E-04   -0.10125E-04   800   0.116E-01
   1 F= -.11457526E+03 E0= -.11457526E+03  d E =-.107540-122
```

```
* Integrated atomic properties
# Integrable properties 1 to 4
# Id   cp   ncp   Name  Z   mult     Volume            Pop             Lap          electrons
  1    1    1      O    8   --   1.02631006E+02  9.58823063E+00  6.93384009E-01  7.31915452E+00
  2    2    1      O    8   --   1.02630992E+02  9.58823051E+00  6.93385138E-01  7.31915442E+00
  3    3    2      O    8   --   1.02842308E+02  9.23336528E+00 -2.06711846E+00  7.25997387E+00
  4    4    2      O    8   --   1.02842304E+02  9.23336529E+00 -2.06711706E+00  7.25997367E+00
  5    5    3      O    8   --   1.02244203E+02  9.14423651E+00  4.61788765E+00  7.18952926E+00
  6    6    3      O    8   --   1.02244213E+02  9.14423670E+00  4.61789415E+00  7.18952936E+00
  7    7    4      O    8   --   1.09925742E+02  9.40252753E+00  1.70768742E+00  7.39423629E+00
  8    8    4      O    8   --   1.09925731E+02  9.40252753E+00  1.70768584E+00  7.39423623E+00
  9    9    5      Sr   38  --   1.15872337E+02  3.47991594E+01 -7.15766238E-01  8.40244217E+00
  10   10   5      Sr   38  --   1.15872315E+02  3.47991591E+01 -7.15761161E-01  8.40244197E+00
  11   11   6      Ba   56  --   1.60082704E+02  5.72515975E+01 -9.41722123E+00  8.44883450E+00
  12   12   6      Ba   56  --   1.60082705E+02  5.72515976E+01 -9.41722889E+00  8.44883455E+00
  13   13   7      Hg   80  --   1.52450424E+02  7.46143330E+01 -4.56821986E-01  1.91683208E+01
  14   14   7      Hg   80  --   1.52450422E+02  7.46143329E+01 -4.56821791E-01  1.91683206E+01
  15   15   8      Pb   82  --   1.62593554E+02  7.41818297E+01  5.63796653E+00  1.48175120E+01
  16   16   8      Pb   82  --   1.62593573E+02  7.41818290E+01  5.63796606E+00  1.48175121E+01
------------------------------------------------------------------------------------------------
  Sum                            2.01728453E+03  5.56430558E+02 -9.52571355E-12  1.60000006E+02
```

The error bar is the root of the sum of the squares of the two changes in each element's mean. It covers the settings and the choice between these two functionals, and not the choice of how to divide space.

| Element | First run (e) | Lighter settings (e) | HSE06 (e) | ± |
| --- | --- | --- | --- | --- |
| Ba | +1.533 | +1.536 | +1.551 | 0.015 |
| Sr | +1.585 | +1.588 | +1.598 | 0.010 |
| Hg | +0.795 | +0.796 | +0.832 | 0.036 |
| Pb | +1.144 | +1.144 | +1.182 | 0.038 |
| O | -1.264 | -1.266 | -1.291 | 0.025 |

Hirshfeld's rule divides space otherwise. It shares the density at each point among the atoms in proportion to their free, neutral densities, and usually gives smaller charges. Here it was applied to the smooth valence density of the first run.

```
* Integrated atomic properties
# Integrable properties 1 to 4
# Id   cp   ncp   Name  Z   mult     Volume            Pop             Lap          electrons
  1    1    1      O    8   --   5.96764918E+01  8.34473665E+00 -2.46843243E+00  6.38613030E+00
  2    2    1      O    8   --   5.96764918E+01  8.34473665E+00 -2.46843243E+00  6.38613030E+00
  3    3    2      O    8   --   6.13389976E+01  8.37226206E+00 -2.32812598E+00  6.39506733E+00
  4    4    2      O    8   --   6.13389976E+01  8.37226206E+00 -2.32812598E+00  6.39506733E+00
  5    5    3      O    8   --   6.24796470E+01  8.42517502E+00 -2.05223830E+00  6.41084902E+00
  6    6    3      O    8   --   6.24796470E+01  8.42517502E+00 -2.05223830E+00  6.41084902E+00
  7    7    4      O    8   --   6.10768393E+01  8.44035347E+00 -2.57390078E+00  6.42474255E+00
  8    8    4      O    8   --   6.10768393E+01  8.44035347E+00 -2.57390078E+00  6.42474255E+00
  9    9    5      Sr   38  --   1.90192410E+02  6.08427957E+01  3.64299766E+00  9.66611494E+00
  10   10   5      Sr   38  --   1.90192410E+02  6.08427957E+01  3.64299766E+00  9.66611494E+00
  11   11   6      Ba   56  --   2.30777439E+02  5.45124302E+01  3.98235801E+00  9.71377089E+00
  12   12   6      Ba   56  --   2.30777439E+02  5.45124302E+01  3.98235801E+00  9.71377089E+00
  13   13   7      Hg   80  --   1.55937364E+02  7.87047995E+01  1.56552399E-01  1.94743250E+01
  14   14   7      Hg   80  --   1.55937364E+02  7.87047995E+01  1.56552399E-01  1.94743250E+01
  15   15   8      Pb   82  --   1.87163078E+02  9.50546167E+01  1.64078942E+00  1.55289994E+01
  16   16   8      Pb   82  --   1.87163078E+02  9.50546167E+01  1.64078942E+00  1.55289994E+01
------------------------------------------------------------------------------------------------
  Sum                            2.01728453E+03  6.45394339E+02 -7.51713802E-10  1.59999999E+02
```

critic2 took 9.3 s, reading the grids included, with 16 threads (AMD EPYC).

| Element | Valence | Mean N | Hirshfeld charge (e) | Bader charge (e) |
| --- | --- | --- | --- | --- |
| Ba | 10 | 9.714 | +0.286 | +1.533 |
| Sr | 10 | 9.666 | +0.334 | +1.585 |
| Hg | 20 | 19.474 | +0.526 | +0.795 |
| Pb | 16 | 15.529 | +0.471 | +1.144 |
| O | 6 | 6.404 | -0.404 | -1.264 |

The nominal charges are oxidation states that were assumed with the composition, and not calculated, so they need not be this structure's. Against them the mean Bader charges are Ba +1.53 for +2 (77%), Sr +1.58 for +2 (79%), Hg +0.80 for +2 (40%), Pb +1.14 for +2 (57%) and O -1.26 for -2 (63%).

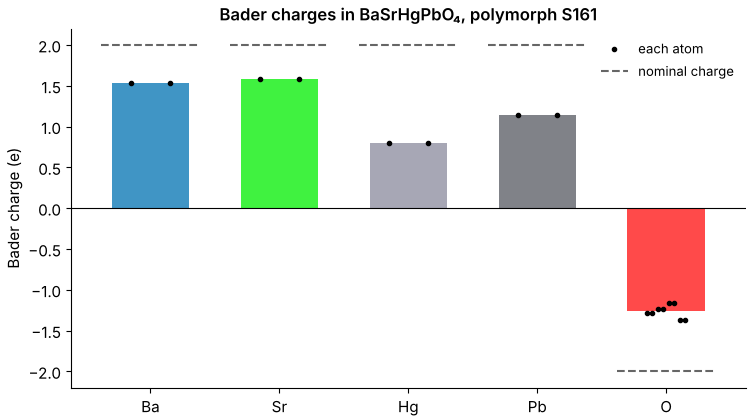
The Bader charge of each atom (dots) and each element's mean (bars), with the assumed nominal charges (dashed).

Neighbours are pairs with no third atom in the sphere that they span, and within 1.2 times either atom's nearest distance, with each distance scaled by the two covalent radii. A contact with under a fifth of the density of the densest one between the same elements is left out, as is one whose line dips twice. Along each pair's straight line the density of all electrons was interpolated, and its least value found. That lies close to the bond critical point of an unbent bond. It is low where closed shells touch, and higher where electrons are shared. Its place divides the distance into two radii.

| Pair | Distance (Å) | In the cell | Least density (e/Å³) | First radius (Å) | Second radius (Å) |
| --- | --- | --- | --- | --- | --- |
| Hg–O3 | 2.001 | 2 | 0.903 | 1.08 | 0.92 |
| Hg–O2 | 2.035 | 2 | 0.833 | 1.10 | 0.94 |
| Pb–O4 | 2.196 | 2 | 0.589 | 1.16 | 1.03 |
| Pb–O1 | 2.227 | 2 | 0.546 | 1.18 | 1.05 |
| Pb–O1 | 2.245 | 2 | 0.523 | 1.19 | 1.06 |
| Sr–O4 | 2.448 | 2 | 0.275 | 1.27 | 1.18 |
| Sr–O3 | 2.450 | 2 | 0.283 | 1.27 | 1.18 |
| Sr–O1 | 2.522 | 2 | 0.243 | 1.31 | 1.21 |
| Sr–O2 | 2.647 | 2 | 0.186 | 1.38 | 1.27 |
| Sr–O4 | 2.699 | 2 | 0.171 | 1.38 | 1.32 |
| Sr–O4 | 2.709 | 2 | 0.166 | 1.38 | 1.33 |
| Ba–O4 | 2.594 | 2 | 0.282 | 1.40 | 1.19 |
| Ba–O3 | 2.608 | 2 | 0.253 | 1.43 | 1.17 |
| Ba–O2 | 2.718 | 2 | 0.219 | 1.47 | 1.25 |
| Ba–O2 | 2.731 | 2 | 0.214 | 1.47 | 1.26 |
| Ba–O1 | 2.775 | 2 | 0.192 | 1.50 | 1.28 |
| Ba–O2 | 2.938 | 2 | 0.144 | 1.59 | 1.35 |
| Ba–Pb | 3.700 | 2 | 0.073 | 1.78 | 1.92 |
| Ba–Pb | 3.875 | 2 | 0.047 | 1.90 | 1.98 |
| Sr–Sr | 3.586 | 2 | 0.045 | 1.79 | 1.79 |
| Ba–Ba | 3.858 | 2 | 0.041 | 1.93 | 1.93 |

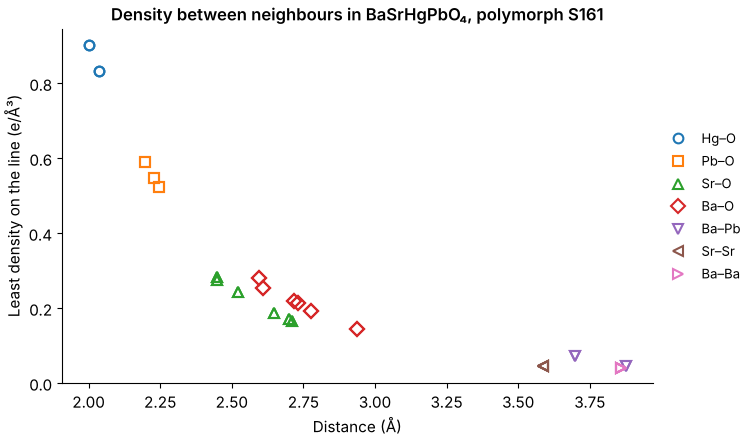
The least electron density on the straight line between each pair of neighbours, against their distance.

This is the density in e/Å³ along the densest contact of each pair of elements, against the share of the way from the first atom to the second.

| Share | Hg–O, 2.00 Å | Pb–O, 2.20 Å | Sr–O, 2.45 Å | Ba–O, 2.59 Å | Ba–Pb, 3.70 Å | Sr–Sr, 3.59 Å | Ba–Ba, 3.86 Å |
| --- | --- | --- | --- | --- | --- | --- | --- |
| 0.15 | 79.4 | 50.7 | 18.6 | 29.7 | 6.34 | 4.11 | 5.22 |
| 0.20 | 25 | 20.2 | 5.32 | 8.75 | 2.15 | 2.06 | 1.9 |
| 0.25 | 13 | 10.3 | 3.04 | 3.25 | 1.13 | 0.934 | 0.964 |
| 0.30 | 6.97 | 5.04 | 1.9 | 1.82 | 0.563 | 0.383 | 0.451 |
| 0.35 | 3.66 | 2.48 | 1.12 | 1.15 | 0.266 | 0.159 | 0.201 |
| 0.40 | 2.02 | 1.31 | 0.64 | 0.712 | 0.13 | 0.0774 | 0.0922 |
| 0.45 | 1.26 | 0.805 | 0.388 | 0.447 | 0.0801 | 0.0506 | 0.051 |
| 0.50 | 0.963 | 0.615 | 0.29 | 0.313 | 0.0743 | 0.0446 | 0.0406 |
| 0.55 | 0.907 | 0.6 | 0.301 | 0.283 | 0.0989 | 0.0509 | 0.051 |
| 0.60 | 1.03 | 0.718 | 0.406 | 0.346 | 0.157 | 0.0784 | 0.0922 |
| 0.65 | 1.36 | 1 | 0.634 | 0.517 | 0.272 | 0.161 | 0.2 |
| 0.70 | 1.92 | 1.52 | 1.08 | 0.873 | 0.512 | 0.389 | 0.45 |
| 0.75 | 2.8 | 2.39 | 1.88 | 1.56 | 1.11 | 0.945 | 0.961 |
| 0.80 | 4.04 | 3.75 | 3.26 | 2.8 | 3.02 | 2.08 | 1.89 |
| 0.85 | 5.62 | 5.57 | 5.38 | 4.83 | 9.84 | 4.13 | 5.21 |

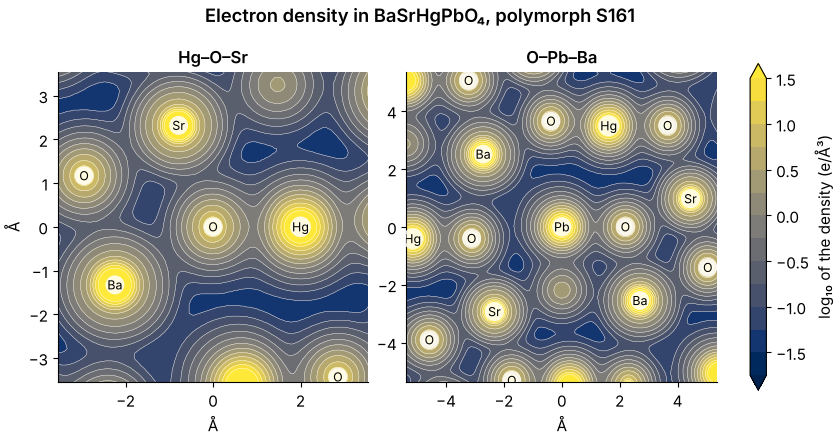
The density of all electrons in planes through Hg–O–Sr and O–Pb–Ba, with contours a quarter of a decade apart. Atoms within 0.35 Å of a plane are labelled.

The electron localisation function, ELF, is near 1 where electrons pair, 0.5 in a uniform gas, and near 0 between closed shells. It was found from the smooth valence orbitals on a grid of 32×48×48 points, so it is only qualitative near a nucleus, and means nothing inside the cores. These are its values along the same lines.

| Share | Hg–O | Pb–O | Sr–O | Ba–O | Ba–Pb | Sr–Sr | Ba–Ba |
| --- | --- | --- | --- | --- | --- | --- | --- |
| 0.25 | 0.57 | 0.16 | 0.88 | 0.87 | 0.90 | 0.84 | 0.89 |
| 0.30 | 0.51 | 0.15 | 0.87 | 0.89 | 0.84 | 0.60 | 0.79 |
| 0.35 | 0.42 | 0.23 | 0.81 | 0.86 | 0.62 | 0.20 | 0.52 |
| 0.40 | 0.32 | 0.31 | 0.55 | 0.74 | 0.23 | 0.04 | 0.14 |
| 0.45 | 0.24 | 0.30 | 0.23 | 0.44 | 0.06 | 0.02 | 0.03 |
| 0.50 | 0.24 | 0.26 | 0.10 | 0.17 | 0.08 | 0.02 | 0.01 |
| 0.55 | 0.34 | 0.30 | 0.15 | 0.13 | 0.30 | 0.02 | 0.03 |
| 0.60 | 0.53 | 0.48 | 0.41 | 0.28 | 0.57 | 0.04 | 0.14 |
| 0.65 | 0.71 | 0.69 | 0.70 | 0.57 | 0.57 | 0.21 | 0.51 |
| 0.70 | 0.77 | 0.79 | 0.84 | 0.77 | 0.55 | 0.62 | 0.78 |
| 0.75 | 0.74 | 0.80 | 0.87 | 0.84 | 0.49 | 0.84 | 0.88 |

| Pair | Mean ELF where the density is least |
| --- | --- |
| Hg–O | 0.30 |
| Pb–O | 0.25 |
| Sr–O | 0.07 |
| Ba–O | 0.10 |
| Ba–Pb | 0.04 |
| Sr–Sr | 0.02 |
| Ba–Ba | 0.01 |

Its maxima above 0.6 that lie over 0.45 Å from every nucleus mark bonding pairs, lone pairs, or the closed outer shell of an anion or a cation. One this close to a heavy atom can lie inside its core. In a void with almost no density the function is unreliable. Those over 0.5 Å beyond the nearest atom's covalent radius aren't listed. This is the highest beside each site.

| Nearest site | ELF | Fractional position | Distance (Å) | Next nearest | Its distance (Å) |
| --- | --- | --- | --- | --- | --- |
| Ba | 0.91 | 0.062 0.792 0.917 | 0.85 | O2 | 2.31 |
| Sr | 0.89 | 0.844 0.583 0.375 | 0.70 | O3 | 2.14 |
| O3 | 0.87 | 0.469 0.083 0.396 | 0.58 | Hg | 2.18 |
| O2 | 0.87 | 0.844 0.167 0.167 | 0.61 | Ba | 2.13 |
| O1 | 0.86 | 0.375 0.354 0.979 | 0.62 | Ba | 2.16 |
| O4 | 0.86 | 0.938 0.438 0.583 | 0.60 | Sr | 2.05 |
| Pb | 0.64 | 0.812 0.167 0.875 | 1.47 | O2 | 2.53 |
| Hg | 0.60 | 0.438 0.042 0.625 | 0.48 | O3 | 1.63 |

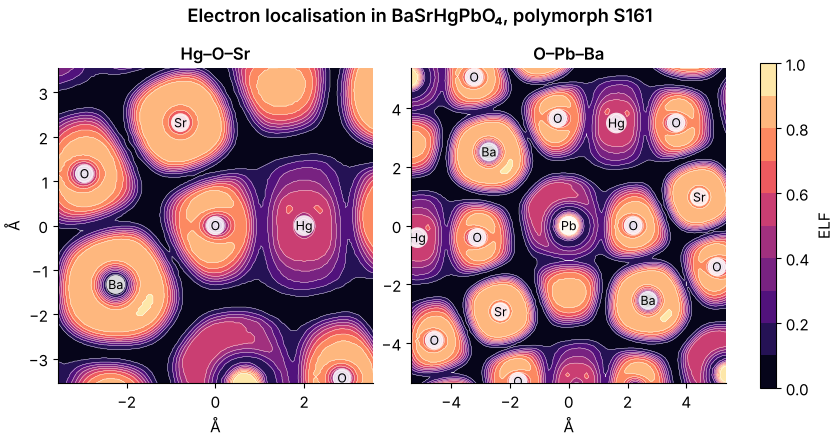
The electron localisation function of the valence electrons in planes through Hg–O–Sr and O–Pb–Ba. Atoms within 0.35 Å of a plane are labelled, and values inside their cores mean nothing. Any specks or ragged edges where the density is low are numerical noise.

VASP averages an electron's electrostatic energy in the smooth density over a small sphere round each nucleus. Between atoms of one element, a lower energy tends to bind the core electrons more tightly. It isn't a core level, which also feels exchange and correlation, and the true shape of the atom's own shells inside its sphere. So calculated core levels can split by more or less. These are VASP's values in eV, with the atoms in order of atomic number.

```
 average (electrostatic) potential at core
       1-119.0234       2-119.0234       3-119.0928       4-119.0928       5-118.8520
       6-118.8520       7-118.6229       8-118.6229       9 -60.0011      10 -60.0011
      11 -87.2077      12 -87.2077      13 -96.4226      14 -96.4226      15 -56.4343
      16 -56.4343
```

| Site | Energy at the core (eV) | Below the element's mean (eV) | Madelung potential of the Bader charges (V) | Of the nominal charges (V) |
| --- | --- | --- | --- | --- |
| Ba | -87.208 | 0.00 | -12.60 | -17.54 |
| Sr | -60.001 | 0.00 | -15.51 | -21.65 |
| Hg | -96.423 | 0.00 | -9.69 | -19.49 |
| Pb | -56.434 | 0.00 | -12.18 | -20.28 |
| O1 | -119.023 | +0.13 | +11.68 | +18.07 |
| O2 | -119.093 | +0.20 | +12.68 | +20.37 |
| O3 | -118.852 | -0.05 | +10.74 | +20.16 |
| O4 | -118.623 | -0.27 | +12.69 | +17.33 |

The Madelung potentials are Ewald sums over point charges at the other nuclei. A higher one binds electrons more tightly, but it leaves out the atom's own charge and the shapes of its neighbours, so it need not follow small shifts. Their energy, E = ½ Σ qV, is -7.88 eV per atom with the Bader charges and -19.36 with the nominal ones.

## Thermal expansion and heat capacity of polymorph S161

The phonons here are calculated in the learned interatomic potential that was used for the structure search.

A harmonic crystal doesn't expand. A real one does because its frequencies change with strain, so that straining it can lower the phonons' free energy at the cost of some elastic energy. Two routes are taken. The first expands to first order about the static structure, which gives every direction. The second finds the least of the free energy over several volumes, which also gives the bulk modulus against temperature, but it keeps the static shape of the cell at each volume. Neither includes the change of frequency that the phonons' own amplitudes bring.

### Polymorph S161

The structure (P2_1, 16 atoms) was taken from DFT and relaxed again in the learned potential, since phonons need a structure at rest in the forces that are used. Its volume went from 18.683 to 18.504 Å³ per atom, a change of −1.0%, and the furthest that an atom moved within the cell was 0.023 Å. The conventional cell is then a = 7.383, b = 5.384 and c = 7.792 Å, with α = 90.0°, β = 107.1° and γ = 90.0°.

The force constants come from moving each of the 16 atoms of the primitive cell by ±0.02 Å along three axes, in a supercell of 2240 atoms. On a mesh of 12×10×8 wave vectors, which avoids Γ, the frequencies reach 19.66 THz and average 6.71 THz. The lowest is 0.20 THz, so none is imaginary.

The mesh's modes are spread as follows, per atom of the crystal. Each mode is divided among the elements by their shares of its kinetic energy.

| Frequency (THz) | All | O | Sr | Ba | Hg | Pb |
| --- | --- | --- | --- | --- | --- | --- |
| 0.00 to 0.66 | 0.0077 | 0.0007 | 0.0009 | 0.0015 | 0.0023 | 0.0024 |
| 0.66 to 1.31 | 0.0807 | 0.0062 | 0.0081 | 0.0117 | 0.0270 | 0.0277 |
| 1.31 to 1.97 | 0.3460 | 0.0189 | 0.0187 | 0.0403 | 0.1768 | 0.0912 |
| 1.97 to 2.62 | 0.2984 | 0.0184 | 0.0336 | 0.0746 | 0.0708 | 0.1010 |
| 2.62 to 3.28 | 0.2779 | 0.0172 | 0.0580 | 0.0956 | 0.0438 | 0.0633 |
| 3.28 to 3.93 | 0.2194 | 0.0231 | 0.0662 | 0.0774 | 0.0185 | 0.0341 |
| 3.93 to 4.59 | 0.1604 | 0.0298 | 0.0628 | 0.0401 | 0.0112 | 0.0166 |
| 4.59 to 5.24 | 0.1424 | 0.0548 | 0.0572 | 0.0192 | 0.0035 | 0.0077 |
| 5.24 to 5.90 | 0.1025 | 0.0487 | 0.0386 | 0.0071 | 0.0019 | 0.0061 |
| 5.90 to 6.55 | 0.1206 | 0.1044 | 0.0111 | 0.0010 | 0.0010 | 0.0031 |
| 6.55 to 7.21 | 0.1087 | 0.1005 | 0.0051 | 0.0010 | 0.0009 | 0.0012 |
| 7.21 to 7.86 | 0.0105 | 0.0100 | 0.0003 | 0.0001 | 0.0001 | 0.0001 |
| 7.86 to 8.52 | 0.1632 | 0.1538 | 0.0047 | 0.0018 | 0.0008 | 0.0021 |
| 8.52 to 9.18 | 0.1930 | 0.1827 | 0.0036 | 0.0011 | 0.0010 | 0.0045 |
| 9.18 to 9.83 | 0.0586 | 0.0553 | 0.0011 | 0.0003 | 0.0003 | 0.0016 |
| 9.83 to 10.49 | 0.1047 | 0.0994 | 0.0017 | 0.0006 | 0.0003 | 0.0027 |
| 10.49 to 11.14 | 0.0790 | 0.0757 | 0.0010 | 0.0006 | 0.0003 | 0.0014 |
| 11.14 to 11.80 | 0.0286 | 0.0272 | 0.0006 | 0.0003 | 0.0001 | 0.0005 |
| 11.80 to 12.45 | 0.0268 | 0.0260 | 0.0001 | 0.0000 | 0.0000 | 0.0007 |
| 12.45 to 13.11 | 0.0345 | 0.0331 | 0.0002 | 0.0001 | 0.0001 | 0.0011 |
| 13.11 to 13.76 | 0.0436 | 0.0416 | 0.0003 | 0.0001 | 0.0002 | 0.0014 |
| 13.76 to 14.42 | 0.0168 | 0.0159 | 0.0001 | 0.0001 | 0.0001 | 0.0005 |
| 14.42 to 15.07 | 0.0540 | 0.0517 | 0.0002 | 0.0001 | 0.0007 | 0.0013 |
| 15.07 to 15.73 | 0.0641 | 0.0612 | 0.0002 | 0.0001 | 0.0012 | 0.0014 |
| 15.73 to 16.39 | 0.0986 | 0.0953 | 0.0002 | 0.0001 | 0.0020 | 0.0009 |
| 16.39 to 17.04 | 0.0331 | 0.0318 | 0.0002 | 0.0001 | 0.0008 | 0.0003 |
| 17.04 to 17.70 | 0.0012 | 0.0011 | 0.0000 | 0.0000 | 0.0000 | 0.0000 |
| 17.70 to 18.35 | 0.0885 | 0.0818 | 0.0000 | 0.0001 | 0.0066 | 0.0000 |
| 18.35 to 19.01 | 0.0326 | 0.0299 | 0.0001 | 0.0000 | 0.0025 | 0.0001 |
| 19.01 to 19.66 | 0.0039 | 0.0036 | 0.0000 | 0.0000 | 0.0003 | 0.0000 |

#### Heat capacity and entropy

With x = hν/kT, a mode adds k·x²eˣ/(eˣ − 1)² to the heat capacity, k[x/(eˣ − 1) − ln(1 − e⁻ˣ)] to the entropy, and hν/2 + kT ln(1 − e⁻ˣ) to the free energy. These are averaged over the mesh, and given per atom. The mean square frequency is 69.08 THz², which corresponds to a Debye temperature of (h/k)·√(5⟨ν²⟩/3) = 515 K.

| T (K) | Free energy (meV) | Energy (meV) | Entropy (k) | Cv (k) | Cv (J/(g K)) |
| --- | --- | --- | --- | --- | --- |
| 0 | 41.63 | 41.63 | 0.0000 | 0.0000 | 0.0000 |
| 30 | 41.48 | 42.03 | 0.2147 | 0.4742 | 0.0453 |
| 40 | 41.22 | 42.55 | 0.3844 | 0.7123 | 0.0680 |
| 50 | 40.81 | 43.25 | 0.5662 | 0.9191 | 0.0877 |
| 75 | 39.10 | 45.70 | 1.0206 | 1.3286 | 0.1268 |
| 100 | 36.44 | 48.90 | 1.4470 | 1.6376 | 0.1563 |
| 125 | 32.89 | 52.70 | 1.8395 | 1.8793 | 0.1794 |
| 150 | 28.53 | 56.97 | 2.1997 | 2.0708 | 0.1977 |
| 200 | 17.65 | 66.52 | 2.8360 | 2.3458 | 0.2240 |
| 250 | 4.23 | 77.04 | 3.3800 | 2.5239 | 0.2410 |
| 300 | −11.38 | 88.19 | 3.8513 | 2.6423 | 0.2523 |
| 350 | −28.88 | 99.76 | 4.2651 | 2.7233 | 0.2600 |
| 400 | −48.06 | 111.62 | 4.6327 | 2.7806 | 0.2655 |
| 450 | −68.75 | 123.70 | 4.9627 | 2.8223 | 0.2694 |
| 500 | −90.78 | 135.93 | 5.2618 | 2.8534 | 0.2724 |
| 600 | −138.45 | 160.72 | 5.7861 | 2.8957 | 0.2764 |
| 700 | −190.29 | 185.79 | 6.2346 | 2.9222 | 0.2790 |
| 800 | −245.74 | 211.05 | 6.6260 | 2.9399 | 0.2807 |
| 900 | −304.36 | 236.44 | 6.9730 | 2.9522 | 0.2818 |
| 1000 | −365.81 | 261.92 | 7.2846 | 2.9611 | 0.2827 |

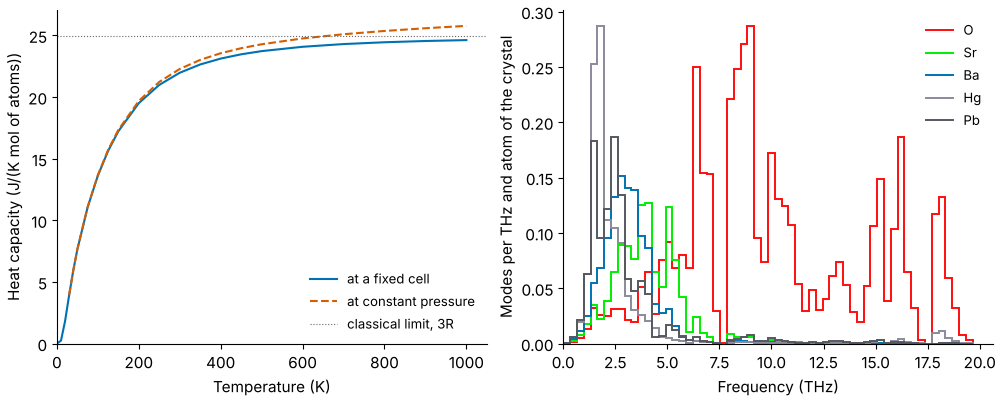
The lattice's heat capacity in S161 (left), and the density of the phonons from which it comes, divided among the elements by their shares of each mode's kinetic energy (right).

#### Stiffness

The cell was strained by ±0.6% in each of the six Voigt directions, with shears as engineering strains, and its atoms were relaxed each time. x, y and z are the Cartesian axes in which the conventional cell's unit vectors are a = (1.000, 0.000, 0.000), b = (0.000, 1.000, 0.000), c = (−0.294, 0.000, 0.956). Stresses are in GPa, and positive in tension.

| Strain | xx | yy | zz | yz | xz | xy | Energy (meV/atom) | Largest shift (Å) |
| --- | --- | --- | --- | --- | --- | --- | --- | --- |
| +xx | 0.560 | 0.171 | 0.246 | 0.000 | −0.103 | 0.000 | 0.196 | 0.013 |
| −xx | −0.588 | −0.178 | −0.258 | 0.000 | 0.107 | 0.000 | 0.202 | 0.013 |
| +yy | 0.169 | 0.544 | 0.258 | 0.000 | −0.042 | 0.000 | 0.190 | 0.010 |
| −yy | −0.180 | −0.578 | −0.270 | 0.000 | 0.045 | 0.000 | 0.198 | 0.011 |
| +zz | 0.244 | 0.260 | 0.653 | 0.000 | −0.122 | 0.000 | 0.228 | 0.013 |
| −zz | −0.261 | −0.269 | −0.675 | 0.000 | 0.125 | 0.000 | 0.232 | 0.014 |
| +yz | −0.001 | −0.002 | 0.001 | 0.199 | 0.000 | −0.026 | 0.069 | 0.003 |
| −yz | −0.001 | −0.001 | 0.001 | −0.199 | 0.001 | 0.026 | 0.069 | 0.003 |
| +xz | −0.107 | −0.045 | −0.126 | 0.000 | 0.217 | 0.000 | 0.075 | 0.008 |
| −xz | 0.104 | 0.042 | 0.121 | 0.000 | −0.217 | 0.000 | 0.075 | 0.008 |
| +xy | 0.000 | −0.001 | −0.001 | −0.026 | 0.000 | 0.130 | 0.045 | 0.006 |
| −xy | 0.000 | −0.001 | −0.001 | 0.026 | 0.000 | −0.130 | 0.045 | 0.006 |

Each column of the stiffness is the difference between two such stresses over 0.012. So C₁₁ = (0.560 − (−0.588))/0.012 = 95.7 GPa. Making the matrix symmetric and giving it the relaxed structure's symmetry changes no entry by more than 0.1 GPa.

| C (GPa) | xx | yy | zz | yz | xz | xy |
| --- | --- | --- | --- | --- | --- | --- |
| xx | 95.7 | 29.1 | 42.1 | 0.0 | −17.5 | 0.0 |
| yy | 29.1 | 93.5 | 44.0 | 0.0 | −7.2 | 0.0 |
| zz | 42.1 | 44.0 | 110.7 | 0.0 | −20.6 | 0.0 |
| yz | 0.0 | 0.0 | 0.0 | 33.1 | 0.0 | −4.3 |
| xz | −17.5 | −7.2 | −20.6 | 0.0 | 36.2 | 0.0 |
| xy | 0.0 | 0.0 | 0.0 | −4.3 | 0.0 | 21.7 |

Its least eigenvalue is 20.3 GPa, so it resists every strain. Its inverse is the compliance S, and one over the sum of S's upper left nine entries is the static bulk modulus under even pressure, 52.0 GPa.

#### Grüneisen parameters

The force constants were calculated again in each of the twelve strained cells. A mode with eigenvector e and angular frequency ω then has γᵢ = −⟨e|∂D/∂εᵢ|e⟩/(2ω²) = −∂ln ω/∂εᵢ, where D is the dynamical matrix, and its volume parameter is the mean of γ along x, y and z. The optical modes at Γ are these. Each tensor is given the relaxed structure's symmetry, since a supercell can have less. Modes within 0.005 THz share their mean. No separate long-range electric term is added to the phonons, so the splitting of longitudinal from transverse optical modes is missing at Γ and rough near it.

| Mode | THz | Mostly | γ xx | γ yy | γ zz | γ volume |
| --- | --- | --- | --- | --- | --- | --- |
| 4 | 1.35 | Hg 65% | −0.38 | 0.03 | 0.92 | 0.19 |
| 5 | 1.50 | Hg 55% | 0.58 | 0.88 | 1.45 | 0.97 |
| 6 | 1.54 | Pb 48% | 1.15 | 1.01 | 3.02 | 1.73 |
| 7 | 1.99 | Hg 78% | 1.80 | 4.16 | 0.93 | 2.30 |
| 8 | 2.09 | Ba 49% | −0.92 | 1.22 | 0.28 | 0.19 |
| 9 | 2.21 | Hg 44% | 0.40 | −0.08 | 0.62 | 0.31 |
| 10 | 2.28 | Hg 44% | 0.40 | 1.00 | −0.59 | 0.27 |
| 11 | 2.47 | Pb 52% | 1.17 | 0.27 | 0.21 | 0.55 |
| 12 | 2.61 | Hg 28% | 2.21 | −0.02 | 1.33 | 1.17 |
| 13 | 2.66 | Ba 51% | 0.00 | 2.15 | 0.46 | 0.87 |
| 14 | 2.86 | Pb 69% | −0.23 | 0.37 | 0.38 | 0.17 |
| 15 | 2.98 | Ba 51% | 0.57 | 1.66 | 0.29 | 0.84 |
| 16 | 3.04 | Ba 57% | 1.68 | 0.31 | 2.00 | 1.33 |
| 17 | 3.26 | Sr 64% | 0.04 | 4.16 | 0.57 | 1.59 |
| 18 | 3.42 | Ba 62% | 3.15 | 0.76 | 1.99 | 1.97 |
| 19 | 3.88 | O 89% | −0.31 | 4.32 | −1.18 | 0.95 |
| 20 | 3.97 | Sr 54% | 1.65 | 0.00 | 1.40 | 1.01 |
| 21 | 4.16 | Ba 57% | 1.97 | 0.48 | 0.96 | 1.14 |
| 22 | 4.25 | Sr 68% | 0.56 | 4.57 | 0.86 | 1.99 |
| 23 | 4.49 | Sr 57% | 1.82 | 0.32 | 1.54 | 1.23 |
| 24 | 4.67 | O 74% | 0.48 | 4.66 | −0.15 | 1.66 |
| 25 | 4.79 | Sr 43% | 1.26 | 3.65 | 1.53 | 2.15 |
| 26 | 4.84 | Sr 51% | 0.82 | 0.81 | 1.36 | 1.00 |
| 27 | 5.70 | O 56% | 0.56 | 4.31 | 1.28 | 2.05 |
| 28 | 6.58 | O 86% | 0.08 | 3.67 | 0.63 | 1.46 |
| 29 | 6.64 | O 95% | 3.47 | −0.78 | 2.82 | 1.84 |
| 30 | 6.86 | O 96% | 2.91 | −0.67 | 2.50 | 1.58 |
| 31 | 7.90 | O 92% | 1.36 | 1.05 | 1.95 | 1.45 |
| 32 | 7.99 | O 95% | 0.23 | 4.53 | 0.46 | 1.74 |
| 33 | 8.09 | O 92% | 0.36 | 0.81 | 0.65 | 0.61 |
| 34 | 8.46 | O 96% | 0.25 | 3.46 | 0.21 | 1.31 |
| 35 | 8.55 | O 92% | 1.22 | 1.10 | 1.55 | 1.29 |
| 36 | 8.81 | O 91% | 1.05 | 0.37 | 0.73 | 0.72 |
| 37 | 8.89 | O 94% | 1.01 | 0.66 | 0.18 | 0.62 |
| 38 | 9.92 | O 95% | 0.45 | 0.26 | 0.68 | 0.47 |
| 39 | 10.41 | O 95% | 0.01 | 0.76 | 0.30 | 0.36 |
| 40 | 10.72 | O 95% | 0.54 | 0.53 | 1.11 | 0.73 |
| 41 | 11.79 | O 98% | 0.08 | 0.42 | 1.03 | 0.51 |
| 42 | 12.41 | O 96% | 0.63 | −0.09 | 1.92 | 0.82 |
| 43 | 14.81 | O 96% | 0.69 | −0.03 | 1.85 | 0.84 |
| 44 | 15.09 | O 96% | 0.34 | −0.18 | 1.02 | 0.39 |
| 45 | 16.12 | O 96% | 0.60 | −0.16 | 0.49 | 0.31 |
| 46 | 16.15 | O 97% | 0.57 | −0.09 | 0.84 | 0.44 |
| 47 | 17.98 | O 93% | 0.54 | −0.21 | 0.70 | 0.34 |
| 48 | 18.14 | O 92% | 0.55 | −0.28 | 0.65 | 0.30 |

Over the whole mesh, with the branches numbered by frequency at each wave vector:

| Branch | Range (THz) | Mean γ | Its standard deviation | Heat capacity at 300 K (k) | Mostly |
| --- | --- | --- | --- | --- | --- |
| 1 | 0.20 to 1.56 | 0.89 | 0.44 | 0.997 | Pb 41% |
| 2 | 0.25 to 1.58 | 0.96 | 0.30 | 0.997 | Pb 38% |
| 3 | 0.47 to 1.64 | 1.21 | 0.40 | 0.996 | Hg 49% |
| 4 | 1.34 to 1.70 | 1.10 | 0.32 | 0.995 | Hg 51% |
| 5 | 1.50 to 1.85 | 1.21 | 0.35 | 0.994 | Hg 58% |
| 6 | 1.53 to 1.88 | 1.30 | 0.35 | 0.994 | Hg 53% |
| 7 | 1.79 to 2.05 | 1.50 | 0.36 | 0.992 | Hg 58% |
| 8 | 1.84 to 2.20 | 0.84 | 0.34 | 0.991 | Hg 34% |
| 9 | 2.11 to 2.38 | 0.88 | 0.33 | 0.989 | Pb 32% |
| 10 | 2.18 to 2.52 | 0.85 | 0.28 | 0.988 | Pb 40% |
| 11 | 2.37 to 2.59 | 0.91 | 0.25 | 0.987 | Pb 35% |
| 12 | 2.43 to 2.74 | 0.83 | 0.22 | 0.986 | Pb 38% |
| 13 | 2.60 to 2.85 | 0.93 | 0.25 | 0.984 | Ba 31% |
| 14 | 2.65 to 2.96 | 0.96 | 0.28 | 0.983 | Ba 32% |
| 15 | 2.88 to 3.27 | 1.20 | 0.24 | 0.981 | Ba 35% |
| 16 | 2.97 to 3.37 | 1.21 | 0.21 | 0.979 | Ba 42% |
| 17 | 3.07 to 3.72 | 1.34 | 0.20 | 0.976 | Ba 44% |
| 18 | 3.33 to 3.75 | 1.40 | 0.25 | 0.974 | Ba 45% |
| 19 | 3.57 to 4.01 | 1.40 | 0.39 | 0.970 | Sr 41% |
| 20 | 3.69 to 4.13 | 1.25 | 0.37 | 0.968 | Sr 32% |
| 21 | 3.79 to 4.45 | 1.32 | 0.23 | 0.965 | Sr 32% |
| 22 | 4.02 to 4.56 | 1.52 | 0.48 | 0.962 | Sr 45% |
| 23 | 4.44 to 5.36 | 1.05 | 0.18 | 0.951 | Sr 38% |
| 24 | 4.59 to 5.38 | 1.35 | 0.22 | 0.948 | O 43% |
| 25 | 4.82 to 5.73 | 1.31 | 0.17 | 0.943 | O 43% |
| 26 | 4.88 to 5.78 | 1.15 | 0.10 | 0.940 | Sr 41% |
| 27 | 5.74 to 6.48 | 2.09 | 0.12 | 0.923 | O 82% |
| 28 | 6.20 to 6.63 | 1.93 | 0.22 | 0.917 | O 88% |
| 29 | 6.37 to 7.40 | 1.90 | 0.12 | 0.906 | O 92% |
| 30 | 6.45 to 7.43 | 1.84 | 0.10 | 0.903 | O 93% |
| 31 | 7.86 to 8.33 | 1.06 | 0.19 | 0.872 | O 94% |
| 32 | 8.01 to 8.42 | 1.14 | 0.14 | 0.867 | O 95% |
| 33 | 8.13 to 8.92 | 0.89 | 0.22 | 0.857 | O 95% |
| 34 | 8.42 to 8.99 | 0.93 | 0.26 | 0.853 | O 95% |
| 35 | 8.57 to 9.17 | 0.83 | 0.21 | 0.847 | O 94% |
| 36 | 8.81 to 9.32 | 0.81 | 0.13 | 0.840 | O 95% |
| 37 | 8.95 to 10.31 | 0.88 | 0.14 | 0.820 | O 95% |
| 38 | 9.77 to 10.36 | 0.70 | 0.21 | 0.808 | O 95% |
| 39 | 10.21 to 11.21 | 0.71 | 0.14 | 0.790 | O 96% |
| 40 | 10.52 to 11.75 | 0.76 | 0.11 | 0.775 | O 95% |
| 41 | 11.77 to 13.23 | 0.68 | 0.11 | 0.725 | O 96% |
| 42 | 12.43 to 14.63 | 0.65 | 0.12 | 0.686 | O 95% |
| 43 | 14.40 to 15.17 | 0.65 | 0.10 | 0.637 | O 96% |
| 44 | 15.03 to 16.10 | 0.48 | 0.08 | 0.618 | O 95% |
| 45 | 15.91 to 16.27 | 0.42 | 0.03 | 0.592 | O 97% |
| 46 | 16.07 to 17.15 | 0.41 | 0.02 | 0.578 | O 96% |
| 47 | 17.95 to 18.23 | 0.33 | 0.01 | 0.522 | O 92% |
| 48 | 17.99 to 19.66 | 0.32 | 0.02 | 0.506 | O 92% |

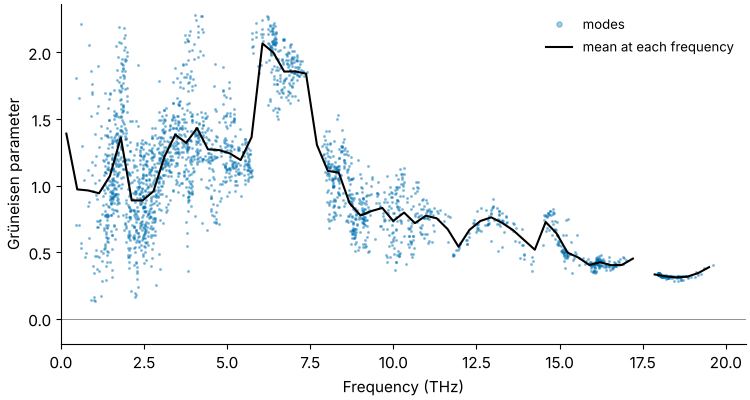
The volume Grüneisen parameters of 2,500 modes of S161 picked at random from the mesh, of which 3 lie outside the plot. A positive one softens as the crystal swells. Modes with a negative one hold 0.0% of the heat capacity at 300 K.

#### Expansion to first order

Warming at a fixed cell builds up a thermal pressure, positive in compression, whose slope with temperature is Σ c·γᵢ/V over the modes, where c is a mode's heat capacity. Letting the cell yield turns that into α = S·Σ c·γ/V. At 300 K, Cv = 2.6423 k per atom and V = 18.504 Å³ per atom, so Cv/V = 1.9715 MPa/K.

| Direction | γ, weighted by heat capacity | Thermal pressure's slope (MPa/K) | α (10⁻⁶/K) |
| --- | --- | --- | --- |
| xx | 0.975 | 1.923 | 13.08 |
| yy | 1.304 | 2.570 | 21.35 |
| zz | 0.988 | 1.948 | 6.48 |
| yz | 0.000 | 0.000 | 0.00 |
| xz | −0.030 | −0.060 | 12.63 |
| xy | 0.000 | 0.000 | 0.00 |

The first three add up to a volume coefficient of 40.9×10⁻⁶/K, and the shears are engineering strains. The tensor's principal values are 2.7, 16.9, 21.3×10⁻⁶/K. Zero-point motion alone swells the static cell by 0.52% in volume. The heat capacity at constant pressure adds T·V·α·C·α, which is 0.0369 k per atom at 300 K.

| T (K) | γ = αBV/Cv | α along a (10⁻⁶/K) | along b | along c | α volume | Volume over the static one (%) | Cp (J/(K mol of atoms)) |
| --- | --- | --- | --- | --- | --- | --- | --- |
| 30 | 1.166 | 3.33 | 3.04 | 0.36 | 7.94 | 0.526 | 3.944 |
| 40 | 1.171 | 4.78 | 5.15 | 0.44 | 11.98 | 0.536 | 5.926 |
| 50 | 1.185 | 6.00 | 7.21 | 0.49 | 15.63 | 0.550 | 7.649 |
| 75 | 1.209 | 8.34 | 11.58 | 0.56 | 23.06 | 0.599 | 11.071 |
| 100 | 1.207 | 9.88 | 14.77 | 0.74 | 28.39 | 0.663 | 13.666 |
| 125 | 1.190 | 10.89 | 16.98 | 1.06 | 32.12 | 0.739 | 15.704 |
| 150 | 1.169 | 11.57 | 18.46 | 1.46 | 34.74 | 0.823 | 17.329 |
| 200 | 1.128 | 12.37 | 20.13 | 2.30 | 38.00 | 1.006 | 19.682 |
| 250 | 1.099 | 12.81 | 20.93 | 2.99 | 39.82 | 1.201 | 21.228 |
| 300 | 1.078 | 13.08 | 21.35 | 3.51 | 40.91 | 1.403 | 22.276 |
| 350 | 1.064 | 13.25 | 21.58 | 3.88 | 41.61 | 1.609 | 23.014 |
| 400 | 1.054 | 13.37 | 21.73 | 4.16 | 42.08 | 1.819 | 23.552 |
| 450 | 1.047 | 13.45 | 21.83 | 4.37 | 42.41 | 2.030 | 23.961 |
| 500 | 1.041 | 13.51 | 21.89 | 4.52 | 42.65 | 2.242 | 24.281 |
| 600 | 1.034 | 13.59 | 21.98 | 4.74 | 42.98 | 2.671 | 24.753 |
| 700 | 1.029 | 13.64 | 22.02 | 4.88 | 43.18 | 3.102 | 25.094 |
| 800 | 1.026 | 13.67 | 22.05 | 4.97 | 43.31 | 3.534 | 25.360 |
| 900 | 1.024 | 13.70 | 22.07 | 5.04 | 43.40 | 3.968 | 25.581 |
| 1000 | 1.022 | 13.71 | 22.09 | 5.08 | 43.46 | 4.402 | 25.774 |

Under 30 K the mesh is too coarse for the few modes that count.

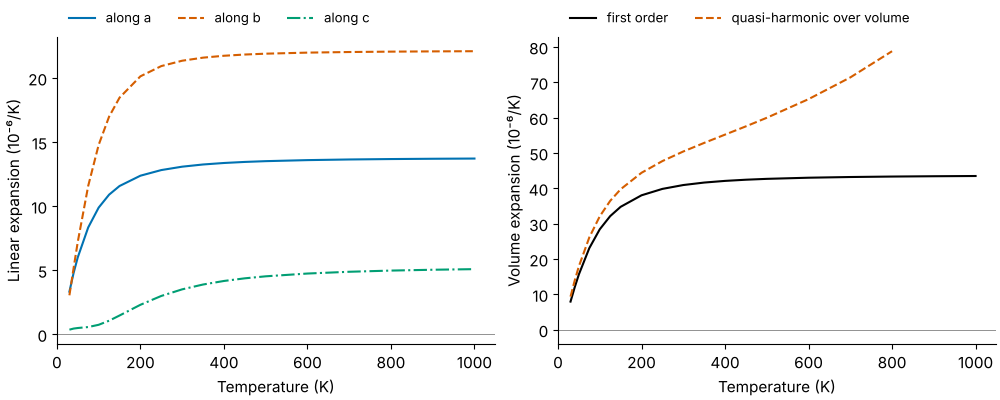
The coefficients of thermal expansion of S161, along the conventional cell's axes to first order (left) and of its volume (right). The quasi-harmonic curve ends where its least free energy leaves the volumes in the fit, or at 1,000 K.

#### The quasi-harmonic approximation over volume

At each of these volumes the cell's shape and the atoms were relaxed in the static potential, and the phonons were calculated again. Energies are in meV per atom, the static one being measured from the static minimum.

| Change (%) | Volume (Å³/atom) | Static energy | Static pressure (GPa) | Lowest mode (THz) | Mean (THz) | Phonons' free energy at 0 K | 300 K | 600 K | 900 K | In the fit |
| --- | --- | --- | --- | --- | --- | --- | --- | --- | --- | --- |
| −3.5 | 17.856 | 3.97 | 2.045 | 0.20 | 6.887 | 42.72 | −8.55 | −133.10 | −296.42 | yes |
| −2.0 | 18.134 | 1.25 | 1.110 | 0.20 | 6.811 | 42.25 | −9.75 | −135.37 | −299.78 | yes |
| −1.0 | 18.319 | 0.31 | 0.537 | 0.20 | 6.761 | 41.94 | −10.56 | −136.90 | −302.05 | yes |
| 0.0 | 18.504 | 0.00 | 0.000 | 0.20 | 6.711 | 41.63 | −11.38 | −138.45 | −304.36 | yes |
| 1.0 | 18.689 | 0.29 | −0.503 | 0.20 | 6.660 | 41.32 | −12.25 | −140.13 | −306.85 | yes |
| 2.0 | 18.874 | 1.15 | −0.969 | 0.19 | 6.608 | 40.99 | −13.20 | −141.94 | −309.54 | yes |
| 3.5 | 19.151 | 3.38 | −1.601 | 0.19 | 6.535 | 40.54 | −14.62 | −144.67 | −313.62 | yes |
| 5.0 | 19.429 | 6.66 | −2.170 | 0.19 | 6.468 | 40.13 | −15.89 | −147.12 | −317.27 | yes |
| 7.0 | 19.799 | 12.46 | −2.845 | 0.19 | 6.414 | 39.79 | −16.80 | −148.84 | −319.82 | no |
| 9.5 | 20.261 | 21.73 | −3.543 | 0.18 | 6.294 | 39.05 | −19.58 | −154.25 | −327.88 | no |

Modes that are imaginary or under 0.1 THz are left out of the sums, and take their entropy with them. So the fit uses the longest run of volumes round the static one in which a real lowest mode keeps a third of its frequency, the share that is left out changes by under 0.05%, the cell relaxed, and the results lie on smooth curves.

The static energy is fitted by a third-order Birch–Murnaghan curve, which gives the calculated pressures within 0.01 GPa, and the phonons' free energy by a parabola, which misses it at 300 K by at most 0.084 meV per atom. Their sum F is least at the equilibrium volume. There B = V·∂²F/∂V², α = (∂s/∂V)/B with s the entropy, and Cp = Cv + T·V·B·α².

| T (K) | Volume (Å³/atom) | B (GPa) | α volume (10⁻⁶/K) | The same to first order | Cp (J/(K mol of atoms)) |
| --- | --- | --- | --- | --- | --- |
| 0 | 18.6003 | 50.4 | 0.0 | 0.0 | 0.000 |
| 50 | 18.6070 | 50.1 | 17.9 | 15.6 | 7.714 |
| 75 | 18.6176 | 49.7 | 26.1 | 23.1 | 11.149 |
| 100 | 18.6310 | 49.3 | 32.1 | 28.4 | 13.747 |
| 125 | 18.6471 | 48.8 | 36.4 | 32.1 | 15.788 |
| 150 | 18.6648 | 48.4 | 39.7 | 34.7 | 17.414 |
| 200 | 18.7045 | 47.3 | 44.4 | 38.0 | 19.774 |
| 250 | 18.7473 | 46.3 | 47.7 | 39.8 | 21.334 |
| 300 | 18.7937 | 45.2 | 50.4 | 40.9 | 22.405 |
| 350 | 18.8421 | 44.1 | 52.8 | 41.6 | 23.173 |
| 400 | 18.8932 | 43.0 | 55.2 | 42.1 | 23.752 |
| 450 | 18.9463 | 41.8 | 57.5 | 42.4 | 24.210 |
| 500 | 19.0021 | 40.6 | 59.9 | 42.7 | 24.591 |
| 600 | 19.1213 | 38.2 | 65.2 | 43.0 | 25.226 |
| 700 | 19.2522 | 35.7 | 71.3 | 43.2 | 25.795 |
| 800 | 19.3969 | 33.0 | 78.8 | 43.3 | 26.380 |

By 900 K the least free energy has left the volumes in the fit, and no value is given.

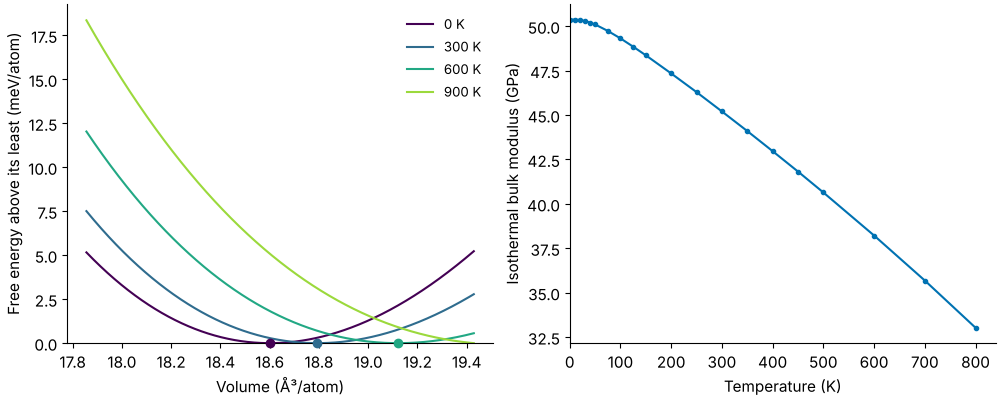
The fitted quasi-harmonic free energy of S161 against volume, each curve measured from its own lowest value, with a dot on each minimum that lies inside the range (left). The bulk modulus is the curvature at the minimum (right).

#### Error bars

The first-order calculation was repeated with a supercell of 864 atoms, a mesh of 10×6×6 and strains of ±1.0%. Its lowest mode is 0.36i THz. At 300 K the two runs give the following.

| Run | α along a (10⁻⁶/K) | along b | along c | α volume | γ = αBV/Cv | Static B (GPa) | Cp (J/(K mol of atoms)) | Entropy (J/(K mol of atoms)) |
| --- | --- | --- | --- | --- | --- | --- | --- | --- |
| Main | 13.08 | 21.35 | 3.51 | 40.91 | 1.08 | 51.97 | 22.28 | 32.02 |
| Repeated | 12.66 | 21.78 | 3.61 | 40.65 | 1.07 | 51.98 | 22.26 | 32.00 |

The fit over volume was repeated without an outer volume.

| Fit | B (GPa) | α volume (10⁻⁶/K) |
| --- | --- | --- |
| All volumes | 45.20 | 50.39 |
| Without the smallest | 45.53 | 50.11 |
| Without the largest | 44.12 | 53.49 |

| Value | Source | Arithmetic | Change |
| --- | --- | --- | --- |
| Volume expansion, first order (10⁻⁶/K) | supercell, mesh and strain | 40.65 − 40.91 | −0.26 |
| Volume expansion, first order (10⁻⁶/K) | the two theories | 50.39 − 40.91 | 9.48 |
| Volume expansion, quasi-harmonic over volume (10⁻⁶/K) | the two theories | 40.91 − 50.39 | −9.48 |
| Volume expansion, quasi-harmonic over volume (10⁻⁶/K) | the fit's range | 53.49 − 50.39 | 3.10 |
| Grüneisen parameter, αBV/Cv | supercell, mesh and strain | 1.07 − 1.08 | −0.01 |
| Grüneisen parameter, αBV/Cv | the two theories | 9.48 × 0.0264, which is BV/Cv in 10⁶ K | 0.25 |
| Cp (J/(K mol of atoms)) | supercell, mesh and strain | 22.26 − 22.28 | −0.02 |
| Cp (J/(K mol of atoms)) | the expansion's bar | 2 × 9.48/40.91 × 0.31, which is Cp − Cv | 0.14 |
| Vibrational entropy (J/(K mol of atoms)) | supercell, mesh and strain | 32.00 − 32.02 | −0.02 |
| Static bulk modulus (GPa) | supercell, mesh and strain | 51.98 − 51.97 | 0.01 |
| Bulk modulus, quasi-harmonic over volume (GPa) | the fit's range | 44.12 − 45.20 | −1.08 |

A value's bar is the root of the sum of the squares of its changes, and at least one in the last place that is printed.

### The polymorph's values

| At 300 K | Value | Error bar | The bar covers |
| --- | --- | --- | --- |
| Volume expansion, first order (10⁻⁶/K) | 40.9 | ±9.5 | supercell, mesh and strain; the two theories |
| Volume expansion, quasi-harmonic over volume (10⁻⁶/K) | 50.4 | ±10.0 | the two theories; the fit's range |
| Grüneisen parameter, αBV/Cv | 1.08 | ±0.25 | supercell, mesh and strain; the two theories |
| Cp (J/(K mol of atoms)) | 22.28 | ±0.14 | supercell, mesh and strain; the expansion's bar |
| Vibrational entropy (J/(K mol of atoms)) | 32.02 | ±0.02 | supercell, mesh and strain |
| Static bulk modulus (GPa) | 52.0 | ±0.1 | supercell, mesh and strain |
| Bulk modulus, quasi-harmonic over volume (GPa) | 45.2 | ±1.1 | the fit's range |
| Cp (J/(g K)) | 0.256 | ±0.002 | supercell, mesh and strain; the expansion's bar |
| Debye temperature of the hot limit, from the mean square frequency (K) | 515 | not calculated | nothing |

The linear expansion of S161 at 300 K, to first order and in 10⁻⁶/K, is:

| Run | Along a | Along b | Along c | Least principal value | Middle | Greatest |
| --- | --- | --- | --- | --- | --- | --- |
| Main | 13.1 | 21.3 | 3.5 | 2.7 | 16.9 | 21.3 |
| Repeated with other settings | 12.7 | 21.8 | 3.6 | 2.9 | 15.9 | 21.8 |

As a test, six supercells were drawn from the harmonic phonons' own distribution of displacements, with zero-point motion. This is the rms force that the harmonic constants miss in them, as a share of the whole, at the first of 100, 300 and 600 K where it passes 40%. The test's supercell is smaller than the phonons', and has harmonic constants of its own. A large share need not shift an element's mean frequency much.

| T (K) | All atoms of S161 | O | Sr | Ba | Hg | Pb |
| --- | --- | --- | --- | --- | --- | --- |
| 600 | 36% | 37% | 43% | 36% | 33% | 31% |

No bar covers anharmonicity beyond the quasi-harmonic level or the functional's error. For Sr in S161 43% of the rms force isn't harmonic at 600 K, so that element's motion is rough from there. No separate long-range electric term is added to the phonons, so the splitting of longitudinal from transverse optical modes is missing at Γ and rough near it. Values above room temperature assume that the phase survives.

## Thermal conductivity of the lattice of polymorph S161

The phonons here are calculated in the learned interatomic potential that was used for the structure search.

Phonons carry heat in two ways. Each mode travels as a particle until it is scattered, which gives κ = Σ c·v·v·τ/V from its heat capacity c, group velocity v and lifetime τ. Where branches lie closer together than their widths, heat also passes between them like a wave. That second part, the coherence, comes from the terms of the Green–Kubo formula that join two different branches at one wave vector, each weighted by a Lorentzian of their difference in frequency with the sum of their widths. It is negligible in simple crystals, but its share grows with temperature, and it can dominate in large or soft cells. Both need the modes' widths, and so the cubic part of the energy.

### Polymorph S161

The structure (16 atoms in the primitive cell) is at rest in the potential, and its harmonic constants come from a supercell of 2240 atoms.

#### How anharmonic it is

Six supercells were drawn at each temperature from the harmonic phonons' own distribution of displacements, with zero-point motion and without modes under 0.3 THz. The measure is the rms of the force that the harmonic constants miss, over the rms of the whole force. The test's supercell is smaller than the phonons', and has harmonic constants of its own. Perturbation theory is taken here to be rough where that passes 0.4.

| T (K) | All atoms | O | Sr | Ba | Hg | Pb |
| --- | --- | --- | --- | --- | --- | --- |
| 100 | 0.190 | 0.186 | 0.188 | 0.186 | 0.202 | 0.188 |
| 300 | 0.238 | 0.236 | 0.300 | 0.231 | 0.214 | 0.245 |
| 600 | 0.359 | 0.367 | 0.427 | 0.359 | 0.333 | 0.313 |

#### Third-order force constants

Each atom of the primitive cell was moved by ±0.03 Å along each axis, together with each atom within 6.06 Å of it, in a supercell of 112 atoms. That took 29,808 supercells. From the force F on a third atom, Φ = −[F(+,+) − F(+,−) − F(−,+) + F(−,−)]/(4h²), where h is the step. The constants were kept for the 23,320 ordered sets of three atoms, the first in the primitive cell, that all lie within that range of one another. They should not depend on the order of the three, and averaging over the orders changed them by 1.12%. They should also sum to zero over any one atom, since moving the whole crystal costs nothing. The cut-off breaks that rule slightly, and restoring it changed them by 0.81%.

#### Widths

A mode decays into two others, or merges with one, at a rate given by the golden rule, and its width is that rate over 2π. The sum runs over a mesh of 490 wave vectors, of which 150 are distinct, with tetrahedra for the conservation of energy. Natural isotopes add a width that doesn't depend on temperature. Widths here are full widths in THz, and a lifetime is τ = 1/(2π × width). These are the optical modes at Γ. The rule fails for a mode that is wider than its frequency, and overstates the isotopes' width in a flat branch. No separate long-range electric term is added to the phonons, so the splitting of longitudinal from transverse optical modes is missing at Γ and rough near it.

| Mode | THz | Width at 100 K | 300 K | 600 K | From isotopes | Lifetime at 300 K (ps) |
| --- | --- | --- | --- | --- | --- | --- |
| 4 | 1.35 | 0.0045 | 0.0168 | 0.0344 | 0.0001 | 9.44 |
| 5 | 1.50 | 0.0033 | 0.0118 | 0.0242 | 0.0001 | 13.3 |
| 6 | 1.54 | 0.0027 | 0.0100 | 0.0206 | 0.0002 | 15.7 |
| 7 | 1.99 | 0.0088 | 0.0303 | 0.0614 | 0.0001 | 5.24 |
| 8 | 2.09 | 0.0041 | 0.0174 | 0.0366 | 0.0001 | 9.07 |
| 9 | 2.21 | 0.0039 | 0.0172 | 0.0368 | 0.0001 | 9.17 |
| 10 | 2.28 | 0.0034 | 0.0132 | 0.0274 | 0.0001 | 12.0 |
| 11 | 2.47 | 0.0068 | 0.0317 | 0.0675 | 0.0003 | 4.98 |
| 12 | 2.61 | 0.0093 | 0.0362 | 0.0749 | 0.0001 | 4.38 |
| 13 | 2.66 | 0.0076 | 0.0279 | 0.0572 | 0.0004 | 5.62 |
| 14 | 2.86 | 0.0060 | 0.0247 | 0.0527 | 0.0001 | 6.42 |
| 15 | 2.98 | 0.0110 | 0.0405 | 0.0833 | 0.0004 | 3.90 |
| 16 | 3.04 | 0.0164 | 0.0592 | 0.1221 | 0.0004 | 2.67 |
| 17 | 3.26 | 0.0452 | 0.1782 | 0.3669 | 0.0003 | 0.892 |
| 18 | 3.42 | 0.0235 | 0.0842 | 0.1728 | 0.0003 | 1.88 |
| 19 | 3.88 | 0.1389 | 0.5015 | 1.0235 | 0.0003 | 0.317 |
| 20 | 3.97 | 0.0426 | 0.1455 | 0.2963 | 0.0005 | 1.09 |
| 21 | 4.16 | 0.0241 | 0.0853 | 0.1748 | 0.0003 | 1.86 |
| 22 | 4.25 | 0.0673 | 0.2435 | 0.4980 | 0.0005 | 0.652 |
| 23 | 4.49 | 0.0524 | 0.1896 | 0.3883 | 0.0006 | 0.836 |
| 24 | 4.67 | 0.0697 | 0.2504 | 0.5133 | 0.0003 | 0.635 |
| 25 | 4.79 | 0.0784 | 0.2654 | 0.5398 | 0.0002 | 0.599 |
| 26 | 4.84 | 0.0282 | 0.1056 | 0.2192 | 0.0002 | 1.50 |
| 27 | 5.70 | 0.0709 | 0.2390 | 0.4866 | 0.0002 | 0.665 |
| 28 | 6.58 | 0.0918 | 0.2947 | 0.5978 | 0.0006 | 0.539 |
| 29 | 6.64 | 0.0759 | 0.2321 | 0.4687 | 0.0009 | 0.683 |
| 30 | 6.86 | 0.1099 | 0.3178 | 0.6384 | 0.0020 | 0.498 |
| 31 | 7.90 | 0.0964 | 0.3179 | 0.6547 | 0.0008 | 0.499 |
| 32 | 7.99 | 0.1143 | 0.4061 | 0.8449 | 0.0013 | 0.391 |
| 33 | 8.09 | 0.0671 | 0.2252 | 0.4620 | 0.0009 | 0.704 |
| 34 | 8.46 | 0.0993 | 0.3621 | 0.7478 | 0.0037 | 0.435 |
| 35 | 8.55 | 0.0701 | 0.2284 | 0.4685 | 0.0004 | 0.696 |
| 36 | 8.81 | 0.0943 | 0.3334 | 0.7146 | 0.0033 | 0.473 |
| 37 | 8.89 | 0.0977 | 0.3936 | 0.8700 | 0.0023 | 0.402 |
| 38 | 9.92 | 0.0909 | 0.2844 | 0.5898 | 0.0009 | 0.558 |
| 39 | 10.41 | 0.1076 | 0.2941 | 0.5847 | 0.0011 | 0.539 |
| 40 | 10.72 | 0.1468 | 0.3547 | 0.6929 | 0.0012 | 0.447 |
| 41 | 11.79 | 0.1245 | 0.3372 | 0.6714 | 0.0015 | 0.470 |
| 42 | 12.41 | 0.1894 | 0.6646 | 1.3704 | 0.0010 | 0.239 |
| 43 | 14.81 | 0.1322 | 0.3107 | 0.6024 | 0.0088 | 0.498 |
| 44 | 15.09 | 0.1975 | 0.4381 | 0.8394 | 0.0035 | 0.360 |
| 45 | 16.12 | 0.1452 | 0.2696 | 0.5016 | 0.0256 | 0.539 |
| 46 | 16.15 | 0.1264 | 0.2590 | 0.4901 | 0.0115 | 0.588 |
| 47 | 17.98 | 0.3632 | 0.6159 | 1.1178 | 0.0746 | 0.230 |
| 48 | 18.14 | 0.1981 | 0.3391 | 0.6169 | 0.0145 | 0.450 |

Over the whole mesh at 300 K, with the branches numbered by frequency and the means weighted by heat capacity:

| Branch | Mean THz | Heat capacity (kJ/(m³ K)) | Mean speed (km/s) | Mean width (THz) | Particle conductivity (mW/(m K)) |
| --- | --- | --- | --- | --- | --- |
| 1 | 1.13 | 46.4 | 1.142 | 0.0132 | 548.1 |
| 2 | 1.23 | 46.4 | 1.068 | 0.0143 | 505.1 |
| 3 | 1.42 | 46.3 | 0.746 | 0.0175 | 320.1 |
| 4 | 1.55 | 46.4 | 0.526 | 0.0183 | 66.2 |
| 5 | 1.66 | 46.4 | 0.438 | 0.0218 | 34.2 |
| 6 | 1.74 | 46.3 | 0.450 | 0.0228 | 40.9 |
| 7 | 1.91 | 46.3 | 0.387 | 0.0281 | 18.8 |
| 8 | 2.05 | 46.2 | 0.576 | 0.0241 | 41.9 |
| 9 | 2.25 | 46.1 | 0.503 | 0.0352 | 24.9 |
| 10 | 2.36 | 46.1 | 0.484 | 0.0360 | 21.7 |
| 11 | 2.48 | 46.0 | 0.389 | 0.0392 | 12.6 |
| 12 | 2.58 | 46.0 | 0.454 | 0.0386 | 17.4 |
| 13 | 2.72 | 45.9 | 0.464 | 0.0492 | 14.6 |
| 14 | 2.81 | 45.9 | 0.477 | 0.0481 | 14.0 |
| 15 | 2.99 | 45.8 | 0.497 | 0.0736 | 11.2 |
| 16 | 3.13 | 45.7 | 0.640 | 0.0742 | 16.2 |
| 17 | 3.36 | 45.5 | 0.717 | 0.0855 | 18.9 |
| 18 | 3.53 | 45.4 | 0.581 | 0.0914 | 11.0 |
| 19 | 3.78 | 45.2 | 0.579 | 0.1334 | 7.6 |
| 20 | 3.90 | 45.2 | 0.596 | 0.1452 | 7.7 |
| 21 | 4.09 | 45.0 | 0.614 | 0.1306 | 8.1 |
| 22 | 4.25 | 44.9 | 0.763 | 0.1903 | 10.5 |
| 23 | 4.84 | 44.4 | 0.923 | 0.1644 | 15.2 |
| 24 | 5.02 | 44.2 | 0.831 | 0.1878 | 10.9 |
| 25 | 5.27 | 44.0 | 0.921 | 0.2216 | 11.7 |
| 26 | 5.37 | 43.9 | 0.883 | 0.2239 | 12.9 |
| 27 | 6.14 | 43.1 | 0.721 | 0.4484 | 3.3 |
| 28 | 6.41 | 42.8 | 0.468 | 0.3970 | 1.8 |
| 29 | 6.82 | 42.3 | 0.976 | 0.4123 | 6.2 |
| 30 | 6.95 | 42.1 | 0.954 | 0.4632 | 5.2 |
| 31 | 8.07 | 40.7 | 0.485 | 0.3204 | 1.9 |
| 32 | 8.23 | 40.4 | 0.580 | 0.3071 | 3.2 |
| 33 | 8.56 | 40.0 | 0.789 | 0.2918 | 5.7 |
| 34 | 8.70 | 39.8 | 0.582 | 0.3190 | 3.4 |
| 35 | 8.89 | 39.5 | 0.640 | 0.2836 | 3.6 |
| 36 | 9.11 | 39.2 | 0.560 | 0.3520 | 2.4 |
| 37 | 9.73 | 38.2 | 1.206 | 0.3989 | 9.6 |
| 38 | 10.09 | 37.7 | 0.919 | 0.3215 | 6.7 |
| 39 | 10.62 | 36.9 | 1.049 | 0.4315 | 5.7 |
| 40 | 11.07 | 36.1 | 1.384 | 0.4437 | 11.4 |
| 41 | 12.48 | 33.8 | 1.556 | 0.4516 | 11.5 |
| 42 | 13.53 | 32.0 | 2.245 | 0.4109 | 33.9 |
| 43 | 14.86 | 29.7 | 0.744 | 0.4052 | 2.6 |
| 44 | 15.36 | 28.8 | 1.329 | 0.4187 | 10.7 |
| 45 | 16.08 | 27.6 | 0.513 | 0.2794 | 1.9 |
| 46 | 16.46 | 27.0 | 1.113 | 0.2991 | 7.2 |
| 47 | 18.02 | 24.3 | 0.256 | 0.6229 | 0.2 |
| 48 | 18.48 | 23.6 | 1.378 | 0.3734 | 11.2 |

The heat capacity comes to 1.97 MJ/(m³ K), and the last column to 1.97 W/(m K). The mean mode moves at 0.75 km/s and has a width of 0.20 THz, against a mean spacing between branches of 19.66/48 = 0.41 THz. Weighted by the particle conductivity, the median speed is 1.65 km/s, the median lifetime 18 ps and the median mean free path 27 nm.

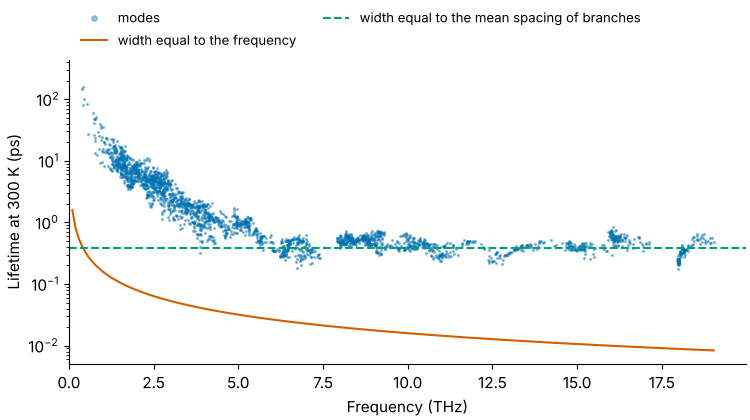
The lifetimes at 300 K of 2,500 modes of S161, picked at random from the mesh's distinct wave vectors. Modes below the dashed line overlap their neighbours, as do some above it where branches crowd. Below the solid line a mode would hardly oscillate, and none of those drawn lies there.

#### The conductivity

Conductivities are in W/(m K). x, y and z are the Cartesian axes in which the conventional cell's unit vectors are a = (1.000, 0.000, 0.000), b = (0.000, 1.000, 0.000), c = (−0.294, 0.000, 0.956).

| T (K) | xx | yy | zz | yz | xz | xy | Mean as particles | Mean between branches | Mean in total | Width ÷ frequency, capped at 100%, mean by heat capacity |
| --- | --- | --- | --- | --- | --- | --- | --- | --- | --- | --- |
| 50 | 19.623 | 16.636 | 19.458 | 0.000 | −4.202 | 0.000 | 18.531 | 0.041 | 18.572 | 0.2% |
| 100 | 7.128 | 6.281 | 7.045 | 0.000 | −1.453 | 0.000 | 6.729 | 0.089 | 6.818 | 0.8% |
| 150 | 4.391 | 3.995 | 4.352 | 0.000 | −0.881 | 0.000 | 4.114 | 0.132 | 4.246 | 1.3% |
| 200 | 3.251 | 3.013 | 3.240 | 0.000 | −0.653 | 0.000 | 2.999 | 0.169 | 3.168 | 1.9% |
| 300 | 2.229 | 2.103 | 2.252 | 0.000 | −0.453 | 0.000 | 1.972 | 0.223 | 2.195 | 3.0% |
| 400 | 1.750 | 1.664 | 1.791 | 0.000 | −0.361 | 0.000 | 1.476 | 0.259 | 1.735 | 4.0% |
| 500 | 1.471 | 1.403 | 1.523 | 0.000 | −0.307 | 0.000 | 1.181 | 0.285 | 1.466 | 5.0% |
| 600 | 1.289 | 1.231 | 1.347 | 0.000 | −0.271 | 0.000 | 0.985 | 0.304 | 1.289 | 6.0% |
| 750 | 1.110 | 1.059 | 1.174 | 0.000 | −0.237 | 0.000 | 0.788 | 0.326 | 1.114 | 7.6% |
| 900 | 0.993 | 0.946 | 1.060 | 0.000 | −0.214 | 0.000 | 0.657 | 0.343 | 1.000 | 9.1% |

At 300 K the principal values are 1.79, 2.10 and 2.69, and the terms between branches give 10% of the mean. From 300 to 600 K the mean goes as T to the power −0.77, where particles with a classical heat capacity would give −1. The value at 50 K hangs on few modes, and is the least sure.

With the heat capacity C, the mean conductivity gives the diffusivity κ/C, which sets how fast a change of temperature spreads, and the effusivity √(κC), which sets how much heat a surface takes up.

| T (K) | κ (W/(m K)) | C (MJ/(m³ K)) | Diffusivity (mm²/s) | Effusivity (W √s/(m² K)) |
| --- | --- | --- | --- | --- |
| 100 | 6.82 | 1.22 | 5.58 | 2890 |
| 300 | 2.19 | 1.97 | 1.11 | 2080 |
| 600 | 1.29 | 2.16 | 0.597 | 1670 |

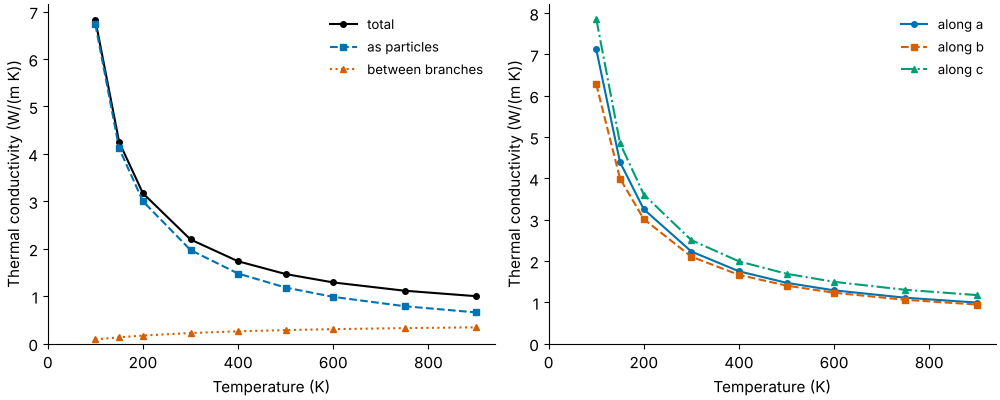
The lattice's thermal conductivity of S161, from the first run (on a mesh, with Lorentzian lines), as the mean over directions with its two parts (left), and in total along the conventional cell's axes (right).

#### Which phonons carry it

| Frequency (THz) | Particle conductivity at 300 K (mW/(m K)) |
| --- | --- |
| 0.00 to 0.98 | 886.7 |
| 0.98 to 1.96 | 650.8 |
| 1.96 to 2.95 | 145.1 |
| 2.95 to 3.93 | 67.5 |
| 3.93 to 4.91 | 35.4 |
| 4.91 to 5.89 | 37.7 |
| 5.89 to 6.88 | 10.5 |
| 6.88 to 7.86 | 5.3 |
| 7.86 to 8.84 | 15.5 |
| 8.84 to 9.82 | 11.6 |
| 9.82 to 10.81 | 14.8 |
| 10.81 to 11.79 | 11.7 |
| 11.79 to 12.77 | 9.8 |
| 12.77 to 13.75 | 21.4 |
| 13.75 to 14.73 | 14.8 |
| 14.73 to 15.72 | 10.2 |
| 15.72 to 16.70 | 10.0 |
| 16.70 to 17.68 | 1.6 |
| 17.68 to 18.66 | 4.9 |
| 18.66 to 19.65 | 6.5 |

| Mean free path up to (nm) | Share of the particle conductivity |
| --- | --- |
| 0.24 | 0.3% |
| 0.48 | 2.1% |
| 0.96 | 6.9% |
| 1.9 | 13.8% |
| 3.9 | 20.5% |
| 7.7 | 28.2% |
| 15 | 37.2% |
| 31 | 53.3% |
| 62 | 67.4% |
| 124 | 84.8% |
| 247 | 91.9% |

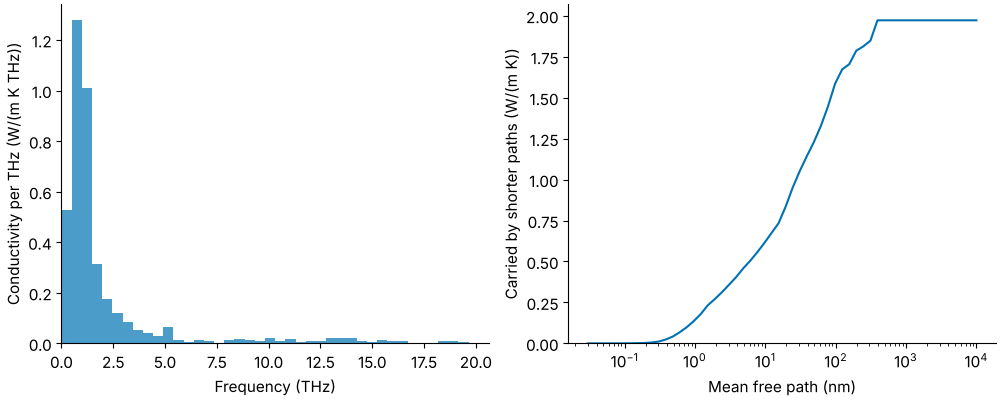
Which phonons of S161 carry the particle part of the conductivity at 300 K, by frequency (left) and accumulated over mean free path (right). Half of it comes from under 1.1 THz, and half from paths shorter than 27 nm.

Walls a distance L apart add a rate of about v/L to each mode. This is the mean conductivity with them, taking the terms between branches as unchanged, beside that of an isotopically pure crystal.

| T (K) | Large crystal | L = 10 nm | L = 30 nm | L = 100 nm | L = 1,000 nm | No isotopes |
| --- | --- | --- | --- | --- | --- | --- |
| 100 | 6.82 | 1.18 | 2.04 | 3.30 | 5.71 | 6.87 |
| 300 | 2.19 | 0.958 | 1.29 | 1.65 | 2.08 | 2.20 |
| 600 | 1.29 | 0.789 | 0.955 | 1.11 | 1.26 | 1.29 |

#### Convergence

At 300 K, as means over directions in W/(m K):

| Run | Wave vectors | Range of the constants (Å) | As particles | Between branches | Total |
| --- | --- | --- | --- | --- | --- |
| Main | 490 | 6.06 | 1.972 | 0.223 | 2.195 |
| Coarser mesh | 175 | 6.06 | 1.895 | 0.213 | 2.107 |
| Coarser mesh and shorter range | 175 | 4.98 | 1.805 | 0.215 | 2.020 |

The runs' differences give an error bar on the mean at 300 K. Where the finer mesh gives more, what a mesh misses is taken to go as its spacing.

| Source | Arithmetic | Change (W/(m K)) |
| --- | --- | --- |
| Mesh, carried on to an endless one | (2.195 − 2.107)/(∛(490/175) − 1) | 0.215 |
| Range of the constants | 2.020 − 2.107 | −0.087 |

The root of the sum of their squares is 0.232 W/(m K).

A finite mesh misses the longest sound waves, and relaxation times treat collisions that keep the crystal momentum as if they resisted the flow. Both tend to make the value too low, and leaving out four-phonon scattering and defects makes it too high.

### The polymorph's values

At 300 K the mean is 2.19 ± 0.23 W/(m K). That bar is the mean's alone, and covers the mesh and the range of the third-order constants, but those constants weren't tested against DFT for S161. It doesn't cover the harmonic supercell's size, four-phonon scattering, the shift of frequencies with temperature or defects, which may matter more.

At 300 K S161 conducts 2.23, 2.10 and 2.50 W/(m K) along its conventional axes a, b and c. Half of its particle part comes from mean free paths under 27 nm, and grains of 30 nm would bring the mean down to 1.29 W/(m K).

A screw axis or glide plane pairs bands on the zone's faces. Where the mesh has points there, their heat can be counted as coherence, so that share may be too high and the particle part too low. The total is hardly affected, but the figures for grains and free paths rest on the particle part. For Sr in S161 43% of the rms force isn't harmonic at 600 K, so that element's motion is rough from there. No separate long-range electric term is added to the phonons, so the splitting of longitudinal from transverse optical modes is missing at Γ and rough near it. The values are for a perfect crystal, and assume that the phase survives at each temperature.



## Powder patterns and thermal motion of polymorph S161

DFT here is VASP in r²SCAN+rVV10.

The phonons here are calculated in the learned interatomic potential that was used for the structure search.

A powder pattern is how a laboratory would recognise the phase. The lines' places follow from the cell by Bragg's law, λ = 2d sin θ, and their strengths from the structure factor F = Σ f·exp(−2π² g·U·g)·exp(2πi g·r), summed over the atoms. Here g is the reciprocal vector of length 1/d, r an atom's place, U its tensor of mean square displacements, and f its scattering strength. For X-rays f starts at the atomic number and falls with sin θ/λ, and for neutrons it's a fixed length, which doesn't grow with the atomic number. Both come from standard tables for neutral, natural atoms. The wavelength is set to λ = 1.5406 Å (copper Kα₁) throughout.

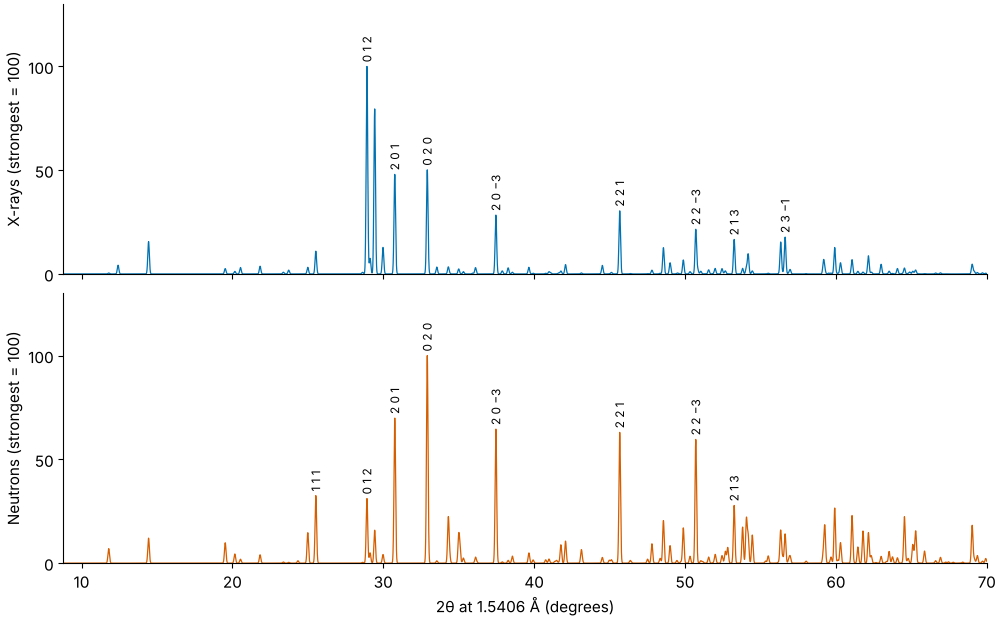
The calculated powder pattern of S161, for X-rays (top) and neutrons (bottom). Lines are given a full width of 0.12°, and some strong peaks are labelled, in the conventional cell of S161, by the reflection that adds the most at their top.

### Polymorph S161

DFT's static cell, in P2_1, has a = 7.408, b = 5.401 and c = 7.814 Å, with α = 90.0°, β = 107.0° and γ = 90.0°. The thermal strain comes from the learned potential's phonons in twelve strained cells. To first order it is the elastic compliance times Σ E·γ/V, where E is a mode's energy with its zero-point part, γ its Grüneisen tensor and V the volume. At 300 K that gives 0.44%, 0.68% and 0.22% along a, b and c. The cell then has a = 7.441, b = 5.438 and c = 7.831 Å, with α = 90.0°, β = 106.9° and γ = 90.0°, which is 1.4% larger in volume. The fractional coordinates are left as DFT's.

#### Thermal motion

An atom of mass m has U = Σ E·e·e*/(m·ω²), averaged over the mesh's wave vectors and summed over the branches, where E is a mode's energy with its zero-point part and e the atom's part of its eigenvector. These come from the learned potential's harmonic phonons, on a mesh of 12×10×8. A finite mesh misses a little of the longest waves' motion. At 300 K the distinct sites have the following, in Å², with B = 8π²U for the mean.

| Element and Wyckoff letter | x | y | z | Least U | Middle | Greatest | Mean U | B |
| --- | --- | --- | --- | --- | --- | --- | --- | --- |
| O a | 0.4009 | 0.6560 | 0.9290 | 0.0082 | 0.0122 | 0.0147 | 0.0117 | 0.92 |
| O a | 0.1621 | 0.0467 | 0.1831 | 0.0086 | 0.0105 | 0.0153 | 0.0115 | 0.91 |
| O a | 0.1405 | 0.5494 | 0.4639 | 0.0079 | 0.0137 | 0.0253 | 0.0156 | 1.23 |
| O a | 0.4873 | 0.0509 | 0.6587 | 0.0065 | 0.0111 | 0.0140 | 0.0105 | 0.83 |
| Sr a | 0.4732 | 0.5499 | 0.6416 | 0.0068 | 0.0096 | 0.0106 | 0.0090 | 0.71 |
| Ba a | 0.1660 | 0.5478 | 0.1380 | 0.0080 | 0.0082 | 0.0095 | 0.0086 | 0.68 |
| Hg a | 0.9802 | 0.5475 | 0.6302 | 0.0068 | 0.0115 | 0.0132 | 0.0105 | 0.83 |
| Pb a | 0.3325 | 0.0517 | 0.8593 | 0.0061 | 0.0084 | 0.0114 | 0.0087 | 0.68 |

| T (K) | Mean U of O | Mean U of Sr | Mean U of Ba | Mean U of Hg | Mean U of Pb |
| --- | --- | --- | --- | --- | --- |
| 0 | 0.0041 | 0.0017 | 0.0014 | 0.0013 | 0.0011 |
| 100 | 0.0057 | 0.0034 | 0.0031 | 0.0037 | 0.0031 |
| 200 | 0.0088 | 0.0061 | 0.0058 | 0.0071 | 0.0058 |
| 300 | 0.0123 | 0.0090 | 0.0086 | 0.0105 | 0.0087 |
| 400 | 0.0160 | 0.0119 | 0.0114 | 0.0140 | 0.0115 |
| 600 | 0.0235 | 0.0178 | 0.0170 | 0.0209 | 0.0172 |
| 900 | 0.0349 | 0.0266 | 0.0254 | 0.0313 | 0.0258 |

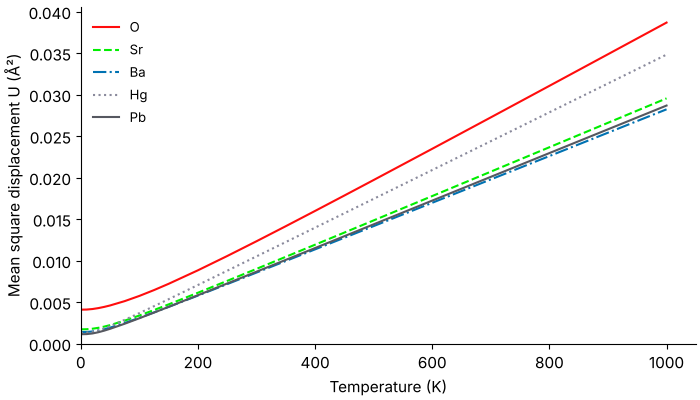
The harmonic mean square displacement along one direction in S161, averaged over directions and over each element's atoms. What remains at 0 K is zero-point motion.

#### The strongest X-ray line, worked through

For 0 1 2, d = 3.0850 Å, so 2θ = 28.92° and sin θ/λ = 0.1621 per Å. Each element's sum is over its atoms in the calculated cell of 16, and holds their phases and thermal factors.

| Element | f (electrons) | Sum, real part | Imaginary part |
| --- | --- | --- | --- |
| O | 6.27 | 2.505 | −4.751 |
| Sr | 31.63 | −0.594 | 1.831 |
| Ba | 47.06 | −0.574 | 1.852 |
| Hg | 71.21 | −0.574 | 1.868 |
| Pb | 72.63 | −0.615 | 1.824 |

Adding f times each sum gives |F| = 397.9 electrons. The line's strength is |F|² times the number of equivalent reflections, 4, times the Lorentz and polarisation factor (1 + cos²2θ)/(sin²θ·cos θ) = 29.3. Neutrons have the same form without the factor 1 + cos²2θ.

#### Lines

From 2θ = 3.1° to 70°, 103 distinct reflections reach 1% of the strongest for X-rays or for neutrons. Reflections that overlap are listed apart.

| h k l | d (Å) | 2θ (°) | Equivalents | X-ray F (electrons) | X-ray strength (strongest = 100) | Neutron F (fm) | Neutron strength (strongest = 100) |
| --- | --- | --- | --- | --- | --- | --- | --- |
| 0 0 1 | 7.4923 | 11.80 | 2 | 14.9 | 0.4 | 10.1 | 7.0 |
| 1 0 0 | 7.1187 | 12.42 | 2 | 48.2 | 4.2 | 0.4 | 0.0 |
| 1 0 −1 | 6.1270 | 14.45 | 2 | 108.0 | 15.6 | 16.1 | 12.0 |
| 1 0 1 | 4.5428 | 19.53 | 2 | 60.0 | 2.6 | 19.6 | 9.8 |
| 0 1 1 | 4.4009 | 20.16 | 4 | 30.2 | 1.2 | 9.6 | 4.4 |
| 1 1 0 | 4.3213 | 20.54 | 4 | 48.9 | 3.1 | 6.4 | 1.9 |
| 1 1 −1 | 4.0671 | 21.84 | 4 | 57.0 | 3.7 | 9.9 | 4.0 |
| 0 0 2 | 3.7461 | 23.73 | 2 | 61.8 | 1.8 | 4.7 | 0.4 |
| 2 0 −1 | 3.6532 | 24.35 | 2 | 9.9 | 0.0 | 8.3 | 1.2 |
| 2 0 0 | 3.5593 | 25.00 | 2 | 86.2 | 3.2 | 30.4 | 14.7 |
| 1 1 1 | 3.4863 | 25.53 | 4 | 115.4 | 11.0 | 32.7 | 32.5 |
| 0 1 2 | 3.0850 | 28.92 | 4 | 397.9 | 100.0 | 36.0 | 31.1 |
| 2 0 −2 | 3.0635 | 29.13 | 2 | 155.3 | 7.5 | 20.4 | 5.0 |
| 2 1 −1 | 3.0324 | 29.43 | 4 | 361.5 | 79.5 | 26.1 | 15.9 |
| 2 1 0 | 2.9781 | 29.98 | 4 | 141.4 | 11.7 | 10.3 | 2.4 |
| 1 0 2 | 2.9773 | 29.99 | 2 | 61.5 | 1.1 | 12.6 | 1.8 |
| 2 0 1 | 2.9042 | 30.76 | 2 | 416.5 | 48.0 | 80.8 | 70.0 |
| 0 2 0 | 2.7189 | 32.92 | 2 | 458.0 | 50.2 | 102.9 | 100.0 |
| 2 1 −2 | 2.6691 | 33.55 | 4 | 84.9 | 3.3 | 7.8 | 1.1 |
| 1 1 2 | 2.6115 | 34.31 | 4 | 87.6 | 3.4 | 35.1 | 21.6 |
| 1 0 −3 | 2.6052 | 34.40 | 2 | 33.6 | 0.2 | 20.0 | 3.5 |
| 2 1 1 | 2.5617 | 35.00 | 4 | 75.5 | 2.4 | 27.4 | 12.6 |
| 0 2 1 | 2.5558 | 35.08 | 4 | 14.1 | 0.1 | 19.9 | 6.6 |
| 1 2 0 | 2.5400 | 35.31 | 4 | 52.1 | 1.1 | 12.1 | 2.4 |
| 1 2 −1 | 2.4852 | 36.11 | 4 | 88.4 | 3.1 | 13.3 | 2.8 |
| 2 0 −3 | 2.3986 | 37.46 | 2 | 396.6 | 28.3 | 93.2 | 64.6 |
| 3 0 0 | 2.3729 | 37.89 | 2 | 91.4 | 1.5 | 9.2 | 0.6 |
| 1 1 −3 | 2.3495 | 38.28 | 4 | 92.2 | 2.9 | 9.8 | 1.4 |
| 1 2 1 | 2.3330 | 38.56 | 4 | 45.5 | 0.7 | 15.1 | 3.2 |
| 2 0 2 | 2.2714 | 39.65 | 2 | 141.6 | 3.2 | 25.0 | 4.2 |
| 3 1 −1 | 2.2559 | 39.93 | 4 | 32.4 | 0.3 | 10.8 | 1.5 |
| 1 2 −2 | 2.2116 | 40.77 | 4 | 32.5 | 0.3 | 11.2 | 1.6 |
| 0 2 2 | 2.2004 | 40.98 | 4 | 59.7 | 1.1 | 12.5 | 2.0 |
| 3 1 0 | 2.1749 | 41.49 | 4 | 9.4 | 0.0 | 10.3 | 1.3 |
| 2 2 0 | 2.1607 | 41.77 | 4 | 70.7 | 1.4 | 26.9 | 8.9 |
| 3 1 −2 | 2.1456 | 42.08 | 4 | 127.3 | 4.5 | 29.7 | 10.6 |
| 2 1 2 | 2.0959 | 43.13 | 4 | 41.5 | 0.5 | 22.4 | 5.8 |
| 3 0 1 | 2.0936 | 43.18 | 2 | 18.6 | 0.0 | 14.0 | 1.1 |
| 2 2 −2 | 2.0335 | 44.52 | 4 | 129.6 | 4.1 | 15.8 | 2.7 |
| 1 1 3 | 2.0137 | 44.98 | 4 | 17.5 | 0.1 | 11.4 | 1.4 |
| 1 2 2 | 2.0077 | 45.12 | 4 | 55.6 | 0.7 | 12.4 | 1.6 |
| 2 2 1 | 1.9848 | 45.67 | 4 | 362.6 | 30.4 | 77.6 | 63.0 |
| 1 0 −4 | 1.9569 | 46.36 | 2 | 41.9 | 0.2 | 15.3 | 1.2 |
| 3 1 −3 | 1.9119 | 47.52 | 4 | 25.6 | 0.1 | 14.0 | 1.9 |
| 2 0 −4 | 1.9011 | 47.81 | 2 | 131.7 | 1.8 | 43.9 | 9.3 |
| 1 2 −3 | 1.8811 | 48.35 | 4 | 40.0 | 0.3 | 15.6 | 2.3 |
| 0 0 4 | 1.8731 | 48.57 | 2 | 354.7 | 12.7 | 66.0 | 20.5 |
| 4 0 −1 | 1.8572 | 49.01 | 2 | 233.7 | 5.4 | 42.7 | 8.5 |
| 1 1 −4 | 1.8413 | 49.46 | 4 | 31.2 | 0.2 | 11.8 | 1.3 |
| 4 0 −2 | 1.8266 | 49.89 | 2 | 266.7 | 6.7 | 61.4 | 17.0 |
| 2 0 3 | 1.8116 | 50.33 | 2 | 109.4 | 1.1 | 27.3 | 3.3 |
| 2 2 −3 | 1.7987 | 50.71 | 4 | 342.6 | 21.4 | 82.5 | 59.7 |
| 2 1 −4 | 1.7946 | 50.84 | 4 | 110.8 | 2.2 | 4.3 | 0.2 |
| 3 2 0 | 1.7878 | 51.04 | 4 | 85.0 | 1.3 | 11.4 | 1.1 |
| 0 1 4 | 1.7710 | 51.57 | 4 | 104.0 | 1.9 | 17.6 | 2.7 |
| 4 1 −1 | 1.7576 | 51.99 | 4 | 116.2 | 2.3 | 18.3 | 2.8 |
| 1 3 0 | 1.7566 | 52.02 | 4 | 47.4 | 0.4 | 13.9 | 1.6 |
| 2 2 2 | 1.7432 | 52.45 | 4 | 122.9 | 2.6 | 21.0 | 3.7 |
| 3 0 −4 | 1.7363 | 52.67 | 2 | 125.4 | 1.3 | 36.4 | 5.5 |
| 4 1 −2 | 1.7315 | 52.83 | 4 | 17.6 | 0.1 | 30.3 | 7.5 |
| 2 1 3 | 1.7187 | 53.26 | 4 | 319.0 | 16.6 | 58.6 | 27.8 |
| 4 0 −3 | 1.7021 | 53.81 | 2 | 183.8 | 2.7 | 66.1 | 17.4 |
| 3 1 2 | 1.6948 | 54.07 | 4 | 121.7 | 2.3 | 47.9 | 18.1 |
| 1 0 4 | 1.6942 | 54.09 | 2 | 39.5 | 0.1 | 24.6 | 2.4 |
| 4 1 0 | 1.6914 | 54.18 | 4 | 246.7 | 9.6 | 40.4 | 12.8 |
| 1 3 1 | 1.6836 | 54.46 | 4 | 97.3 | 1.5 | 41.7 | 13.5 |
| 3 2 1 | 1.6588 | 55.34 | 4 | 25.1 | 0.1 | 11.5 | 1.0 |
| 3 1 −4 | 1.6540 | 55.51 | 4 | 47.4 | 0.3 | 21.5 | 3.5 |
| 3 2 −3 | 1.6330 | 56.29 | 4 | 27.5 | 0.1 | 14.3 | 1.5 |
| 0 3 2 | 1.6317 | 56.34 | 4 | 326.4 | 15.3 | 44.9 | 14.9 |
| 4 0 1 | 1.6283 | 56.47 | 2 | 85.8 | 0.5 | 28.1 | 2.9 |
| 4 1 −3 | 1.6244 | 56.61 | 4 | 197.6 | 5.5 | 27.3 | 5.5 |
| 2 3 −1 | 1.6237 | 56.64 | 4 | 298.9 | 12.7 | 35.1 | 9.1 |
| 1 1 4 | 1.6175 | 56.88 | 4 | 57.1 | 0.5 | 16.1 | 1.9 |
| 2 3 0 | 1.6152 | 56.97 | 4 | 121.4 | 2.1 | 20.8 | 3.2 |
| 1 0 −5 | 1.5607 | 59.15 | 2 | 95.0 | 0.6 | 27.0 | 2.5 |
| 4 1 1 | 1.5598 | 59.19 | 4 | 203.3 | 5.3 | 19.6 | 2.6 |
| 2 2 −4 | 1.5580 | 59.26 | 4 | 122.1 | 1.9 | 50.3 | 17.3 |
| 1 3 2 | 1.5483 | 59.67 | 4 | 57.1 | 0.4 | 20.9 | 2.9 |
| 0 2 4 | 1.5425 | 59.92 | 4 | 319.5 | 12.8 | 62.8 | 26.5 |
| 2 3 1 | 1.5377 | 60.13 | 4 | 49.4 | 0.3 | 14.6 | 1.4 |
| 4 2 −1 | 1.5336 | 60.30 | 4 | 209.1 | 5.4 | 38.5 | 9.9 |
| 4 2 −2 | 1.5162 | 61.07 | 4 | 240.0 | 6.9 | 59.2 | 22.9 |
| 2 2 3 | 1.5076 | 61.45 | 4 | 103.4 | 1.3 | 34.7 | 7.8 |
| 1 1 −5 | 1.5001 | 61.79 | 4 | 87.0 | 0.9 | 49.1 | 15.5 |
| 2 1 −5 | 1.4923 | 62.15 | 4 | 275.4 | 8.7 | 47.2 | 14.2 |
| 1 3 −3 | 1.4879 | 62.36 | 4 | 83.7 | 0.8 | 18.2 | 2.1 |
| 4 1 −4 | 1.4744 | 63.00 | 4 | 203.4 | 4.6 | 22.9 | 3.3 |
| 3 2 −4 | 1.4633 | 63.52 | 4 | 108.6 | 1.3 | 28.8 | 5.1 |
| 3 1 3 | 1.4588 | 63.75 | 4 | 48.0 | 0.3 | 22.2 | 3.0 |
| 4 0 2 | 1.4521 | 64.08 | 2 | 220.0 | 2.6 | 29.1 | 2.6 |
| 4 2 −3 | 1.4427 | 64.54 | 4 | 162.8 | 2.8 | 60.8 | 22.3 |
| 1 2 4 | 1.4379 | 64.79 | 4 | 43.2 | 0.2 | 19.5 | 2.3 |
| 3 3 −2 | 1.4318 | 65.09 | 4 | 110.8 | 1.3 | 38.3 | 8.8 |
| 5 1 −2 | 1.4296 | 65.21 | 4 | 51.5 | 0.3 | 23.8 | 3.4 |
| 5 1 −1 | 1.4280 | 65.29 | 4 | 116.8 | 1.4 | 49.5 | 14.5 |
| 2 3 2 | 1.4168 | 65.87 | 4 | 38.6 | 0.2 | 31.6 | 5.8 |
| 4 1 2 | 1.4029 | 66.61 | 4 | 67.1 | 0.4 | 14.4 | 1.2 |
| 4 2 1 | 1.3969 | 66.93 | 4 | 73.3 | 0.5 | 22.1 | 2.8 |
| 0 4 0 | 1.3595 | 69.03 | 2 | 318.3 | 4.7 | 81.4 | 18.2 |
| 4 0 −5 | 1.3572 | 69.16 | 2 | 164.5 | 1.2 | 27.4 | 2.1 |
| 1 2 −5 | 1.3536 | 69.37 | 4 | 86.5 | 0.7 | 25.9 | 3.6 |
| 1 1 5 | 1.3442 | 69.93 | 4 | 62.8 | 0.4 | 20.4 | 2.2 |

### Limits

As a test, six supercells were drawn from the harmonic phonons' own distribution of displacements, with zero-point motion. This is the rms force that the harmonic constants miss in them, as a share of the whole, at the first of 100, 300 and 600 K where it passes 40%. The test's supercell is smaller than the phonons', and has harmonic constants of its own. A large share need not shift an element's mean frequency much.

| T (K) | All atoms of S161 | O | Sr | Ba | Hg | Pb |
| --- | --- | --- | --- | --- | --- | --- |
| 600 | 36% | 37% | 43% | 36% | 33% | 31% |

Texture, absorption, anomalous scattering and diffuse scattering are left out. Neutrons are strongly absorbed by natural Hg, and that absorption is left out. For Sr in S161 43% of the rms force isn't harmonic at 600 K, so that element's motion is rough from there. No separate long-range electric term is added to the phonons, so the splitting of longitudinal from transverse optical modes is missing at Γ and rough near it.

## Local structure and the atoms' vibrations of polymorph S161

The phonons here are calculated in the learned interatomic potential that was used for the structure search.

Total scattering and X-ray absorption fine structure see distances between atoms, blurred by vibration. Neighbours tend to move together, so the blur is less than their separate motions would give. For two atoms joined by the unit vector d, the mean square relative displacement is σ² = d·U₁·d + d·U₂·d − 2⟨(d·u₁)(d·u₂)⟩, where U is an atom's own mean square displacement and the last term is summed over all the phonons with their phases.

### Polymorph S161

The phonons are the learned potential's, from a supercell of 2240 atoms and a mesh of 12×10×8 wave vectors. Distances are those of its static structure, with no thermal expansion.

#### Near contacts

Each row is a set of contacts that symmetry makes equal, in the first shell of its two elements. Two elements are listed if their shortest distance is within 1.25 times the larger of their nearest-neighbour distances. A shell ends at the widest gap in their distances that begins within 1.35 times the shortest. σ² is in Å². The last column is the share of the two atoms' separate motion at 300 K that their moving together removes.

| Pair | Length (Å) | In the primitive cell | σ² at 20 K | σ² at 100 K | σ² at 200 K | σ² at 300 K | σ² at 450 K | σ² at 600 K | Correlation |
| --- | --- | --- | --- | --- | --- | --- | --- | --- | --- |
| Sr–O | 2.442 | 2 | 0.0043 | 0.0045 | 0.0058 | 0.0077 | 0.0107 | 0.0139 | 68% |
| Sr–O | 2.451 | 2 | 0.0035 | 0.0039 | 0.0052 | 0.0067 | 0.0094 | 0.0121 | 50% |
| Sr–O | 2.521 | 2 | 0.0044 | 0.0048 | 0.0062 | 0.0082 | 0.0116 | 0.0150 | 52% |
| Sr–O | 2.652 | 2 | 0.0059 | 0.0073 | 0.0109 | 0.0152 | 0.0220 | 0.0290 | 40% |
| Sr–O | 2.692 | 2 | 0.0066 | 0.0083 | 0.0128 | 0.0181 | 0.0263 | 0.0347 | 23% |
| Sr–O | 2.699 | 2 | 0.0065 | 0.0082 | 0.0126 | 0.0178 | 0.0259 | 0.0341 | 24% |
| Ba–O | 2.589 | 2 | 0.0036 | 0.0044 | 0.0064 | 0.0086 | 0.0122 | 0.0160 | 52% |
| Ba–O | 2.597 | 2 | 0.0043 | 0.0047 | 0.0063 | 0.0083 | 0.0118 | 0.0153 | 57% |
| Ba–O | 2.711 | 2 | 0.0046 | 0.0054 | 0.0076 | 0.0104 | 0.0148 | 0.0193 | 45% |
| Ba–O | 2.722 | 2 | 0.0046 | 0.0054 | 0.0076 | 0.0104 | 0.0149 | 0.0194 | 45% |
| Ba–O | 2.775 | 2 | 0.0050 | 0.0061 | 0.0090 | 0.0124 | 0.0179 | 0.0235 | 37% |
| Ba–O | 2.907 | 2 | 0.0061 | 0.0079 | 0.0123 | 0.0174 | 0.0254 | 0.0335 | 25% |
| Hg–O | 1.993 | 2 | 0.0019 | 0.0020 | 0.0021 | 0.0023 | 0.0029 | 0.0035 | 84% |
| Hg–O | 2.026 | 2 | 0.0022 | 0.0022 | 0.0023 | 0.0026 | 0.0033 | 0.0041 | 83% |
| Pb–O | 2.174 | 2 | 0.0025 | 0.0027 | 0.0031 | 0.0037 | 0.0049 | 0.0062 | 72% |
| Pb–O | 2.210 | 2 | 0.0029 | 0.0030 | 0.0036 | 0.0044 | 0.0059 | 0.0075 | 78% |
| Pb–O | 2.224 | 2 | 0.0030 | 0.0031 | 0.0037 | 0.0046 | 0.0062 | 0.0079 | 80% |

Where a shell is narrow, a measurement sees its thermal σ² and the static variance of its lengths added together. By kind, and split at any gap of over 0.2 Å, these are:

| Pair | Contacts in the primitive cell | Mean length (Å) | Static variance (Å²) | Thermal σ² at 20 K (Å²) | At 300 K | Range of lengths (Å) | Range of σ² at 300 K |
| --- | --- | --- | --- | --- | --- | --- | --- |
| Sr–O | 12 | 2.576 | 0.0118 | 0.0052 | 0.0123 | 2.442 to 2.699 | 0.0067 to 0.0181 |
| Ba–O | 12 | 2.717 | 0.0117 | 0.0047 | 0.0113 | 2.589 to 2.907 | 0.0083 to 0.0174 |
| Hg–O | 4 | 2.010 | 0.0003 | 0.0021 | 0.0025 | 1.993 to 2.026 | 0.0023 to 0.0026 |
| Pb–O | 6 | 2.203 | 0.0004 | 0.0028 | 0.0042 | 2.174 to 2.224 | 0.0037 to 0.0046 |

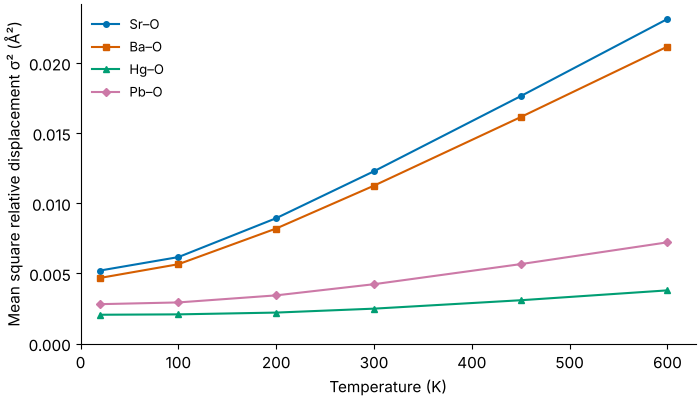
The mean σ² of each kind of near contact in S161. A stiff bond has a small value that rises slowly.

#### Pair distribution

Every pair within 13.5 Å adds a Gaussian of variance σ² at its distance. With ρᵢⱼ(r) the pairs of two elements per Å and per atom, each counted from both of its atoms, ρ the atoms per Å³ and w an element's weight, G(r) = Σ wᵢ·wⱼ·ρᵢⱼ(r)/(⟨w⟩²·r) − 4πr·ρ. Here ρ = 1/18.504. For X-rays w is taken as the atomic number, and for neutrons it is the natural element's scattering length in pymatgen's table. At 300 K, in 1/Å²:

| r (Å) | X-rays | neutrons |
| --- | --- | --- |
| 1.20 | −0.81 | −0.81 |
| 1.30 | −0.88 | −0.88 |
| 1.40 | −0.95 | −0.95 |
| 1.50 | −1.02 | −1.02 |
| 1.60 | −1.09 | −1.09 |
| 1.70 | −1.15 | −1.15 |
| 1.80 | −1.22 | −1.22 |
| 1.90 | −1.18 | −0.97 |
| 2.00 | −0.42 | 1.35 |
| 2.10 | −0.88 | −0.11 |
| 2.20 | −0.49 | 0.63 |
| 2.30 | −1.15 | −0.62 |
| 2.40 | −1.31 | −0.63 |
| 2.50 | −1.09 | −0.04 |
| 2.60 | −0.95 | 0.14 |
| 2.70 | −0.98 | 0.11 |
| 2.80 | −1.21 | −0.30 |
| 2.90 | −1.51 | −0.82 |
| 3.00 | −1.70 | −0.94 |
| 3.10 | −1.73 | −0.67 |
| 3.20 | −1.60 | −0.62 |
| 3.30 | −0.92 | −0.48 |
| 3.40 | 0.79 | 0.45 |
| 3.50 | 2.99 | 1.70 |
| 3.60 | 4.81 | 2.50 |
| 3.70 | 6.70 | 2.96 |
| 3.80 | 7.72 | 2.84 |
| 3.90 | 5.58 | 1.60 |
| 4.00 | 1.13 | −0.10 |
| 4.10 | −1.52 | −1.28 |
| 4.20 | −1.95 | −1.62 |
| 4.30 | −1.42 | −1.25 |
| 4.40 | −0.70 | −0.43 |
| 4.50 | −0.70 | 0.10 |
| 4.60 | −1.53 | −0.32 |
| 4.70 | −2.27 | −1.06 |
| 4.80 | −2.47 | −1.22 |
| 4.90 | −2.39 | −1.08 |
| 5.00 | −2.11 | −1.03 |
| 5.10 | −1.47 | −0.75 |
| 5.20 | −0.71 | −0.17 |
| 5.30 | 0.01 | 0.46 |
| 5.40 | 0.24 | 0.57 |
| 5.50 | −0.68 | −0.15 |
| 5.60 | −1.74 | −0.72 |
| 5.70 | −1.98 | −0.36 |
| 5.80 | −1.73 | 0.49 |
| 5.90 | −1.13 | 1.17 |
| 6.00 | −0.16 | 1.35 |
| 6.10 | 0.56 | 0.99 |
| 6.20 | 0.66 | 0.33 |
| 6.30 | 1.03 | −0.03 |
| 6.40 | 3.19 | 0.57 |
| 6.50 | 5.66 | 1.51 |
| 6.60 | 4.92 | 1.24 |
| 6.70 | 1.62 | −0.18 |
| 6.80 | −0.67 | −1.27 |
| 6.90 | −0.92 | −1.44 |
| 7.00 | −0.64 | −1.26 |
| 7.10 | −0.67 | −1.16 |
| 7.20 | −0.44 | −0.78 |
| 7.30 | 0.22 | 0.03 |
| 7.40 | 0.63 | 0.53 |
| 7.50 | 0.47 | 0.31 |
| 7.60 | 0.60 | 0.16 |
| 7.70 | 0.88 | 0.53 |
| 7.80 | 0.22 | 0.72 |
| 7.90 | −1.20 | 0.27 |
| 8.00 | −2.00 | −0.19 |

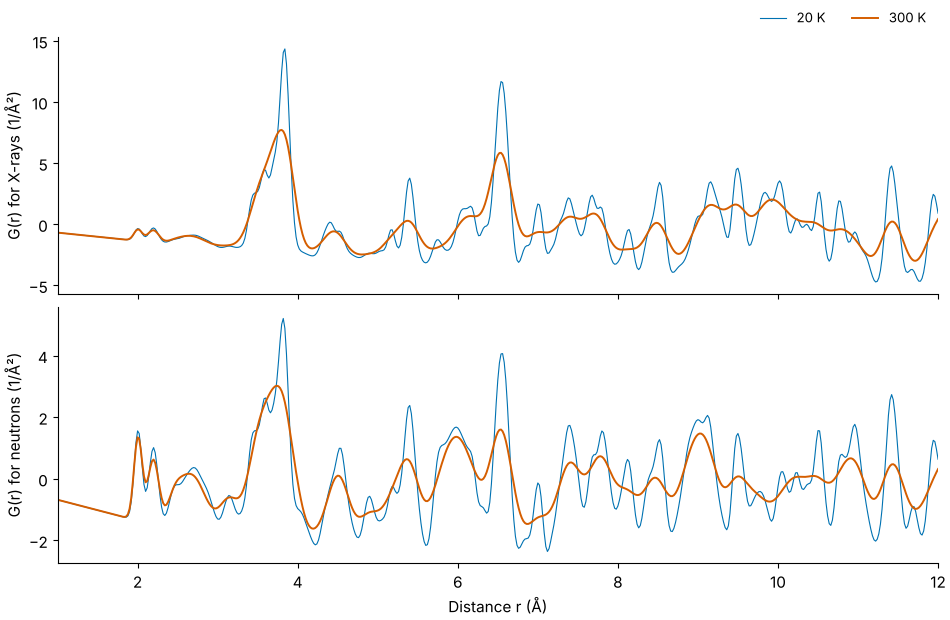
The reduced pair distribution function of S161 at 20 and 300 K, weighted for X-rays and for neutrons. The peaks' widths come from harmonic vibration alone, with no instrument's blur.

#### Kinetic energies and isotopes

An atom's kinetic energy K is half of its share of every mode's energy, and its mean force constant is its mass times its mean square angular frequency. K exceeds the classical 3kT/2 by an amount that, when hot, goes as the force constant over the mass, so among one element's sites the stiffest draws the heavy isotopes most. Modes too soft to count elsewhere are given their classical energy here. For a nominal isotope one unit heavier than the element's mean mass m, whether or not it has one, ln β = (K/kT − 3/2)/(m + 1), to first order in the mass. For the first site below at 300 K that is (47.753/25.852 − 1.5)/(16.00 + 1) = 20.42×10⁻³. Between two phases at equilibrium the difference of their 1000 ln β is the vibrational part of the fractionation, per thousand. In the heaviest elements the nucleus's size matters more.

| Element | Atoms | Nearest neighbour (Å) | K at 20 K (meV) | K at 300 K | K at 600 K | Force constant (N/m) | 1000 ln β at 300 K | At 600 K |
| --- | --- | --- | --- | --- | --- | --- | --- | --- |
| O | 2 | 2.210 | 31.811 | 47.753 | 82.246 | 121 | 20.42 | 5.34 |
| O | 2 | 2.026 | 31.831 | 48.258 | 82.568 | 130 | 21.57 | 5.70 |
| O | 2 | 1.993 | 31.708 | 49.049 | 83.076 | 144 | 23.37 | 6.28 |
| O | 2 | 2.174 | 30.840 | 47.528 | 82.148 | 119 | 19.91 | 5.22 |
| Sr | 2 | 2.442 | 12.757 | 40.392 | 78.373 | 114 | 0.70 | 0.18 |
| Ba | 2 | 2.589 | 9.831 | 39.738 | 78.040 | 106 | 0.27 | 0.07 |
| Hg | 2 | 1.993 | 8.786 | 40.114 | 78.264 | 230 | 0.26 | 0.07 |
| Pb | 2 | 2.174 | 9.374 | 39.925 | 78.145 | 195 | 0.21 | 0.05 |

### Limits

As a test, six supercells were drawn from the harmonic phonons' own distribution of displacements, with zero-point motion. This is the rms force that the harmonic constants miss in them, as a share of the whole, at the first of 100, 300 and 600 K where it passes 40%. The test's supercell is smaller than the phonons', and has harmonic constants of its own. A large share need not shift an element's mean frequency much.

| T (K) | All atoms of S161 | O | Sr | Ba | Hg | Pb |
| --- | --- | --- | --- | --- | --- | --- |
| 600 | 36% | 37% | 43% | 36% | 33% | 31% |

The motion is harmonic, so the peaks are symmetric. These values have no error bar of their own. For Sr in S161 43% of the rms force isn't harmonic at 600 K, so that element's motion is rough from there. No separate long-range electric term is added to the phonons, so the splitting of longitudinal from transverse optical modes is missing at Γ and rough near it. Neutrons are strongly absorbed by natural Hg, and that absorption is left out.

## Optical properties of BaSrHgPbO4 in polymorph S161

It is one ordered structure, in space group P21.

#### Set-up

The cell has 16 atoms, and these vectors in Å, which fix the axes x, y and z and all fractional coordinates: a₁ = (0.0000, -5.4009, 0.0000); a₂ = (-7.4082, 0.0000, -0.0044); a₃ = (2.2916, 0.0000, -7.4699). The ground state is that of r²SCAN+rVV10 in VASP, at 600 eV on a 4×4×3 mesh, with 160 valence electrons.

```
       N       E                     dE             d eps       ncg     rms          rms(c)
DAV:   1    -0.380152617799E+03   -0.38015E+03   -0.63465E+00  6032   0.258E+01    0.140E+01
DAV:   2    -0.379974963827E+03    0.17765E+00   -0.80914E-01  6264   0.123E+01    0.884E+00
DAV:   3    -0.379991481032E+03   -0.16517E-01   -0.42273E-01  7432   0.477E+00    0.117E+00
DAV:   4    -0.379979246888E+03    0.12234E-01   -0.95749E-02  6880   0.360E+00    0.925E-01
DAV:   5    -0.379979795343E+03   -0.54846E-03   -0.10452E-02  6936   0.118E+00    0.387E-01
DAV:   6    -0.379979763994E+03    0.31349E-04   -0.19966E-03  6992   0.411E-01    0.225E-01
DAV:   7    -0.379979700411E+03    0.63583E-04   -0.56092E-04  7440   0.161E-01    0.161E-01
DAV:   8    -0.379979716381E+03   -0.15970E-04   -0.17501E-04  6408   0.101E-01    0.529E-02
DAV:   9    -0.379979712373E+03    0.40076E-05   -0.16302E-05  3992   0.397E-02
   1 F= -.37997971E+03 E0= -.37997971E+03  d E =-.693752E-14
```

Its density was then held while many empty bands were found on other meshes. ε₂ is the sum of the squared dipoles of all the vertical transitions at each energy, integrated by tetrahedra, and ε₁ follows from it by the Kramers–Kronig relation. This treats electrons and holes as independent, so it has no excitons, no local fields and no transitions that need a phonon. These are the optical run's main settings.

```
ENCUT = 600
NBANDS = 178
ISMEAR = -5
SIGMA = 0.03
METAGGA = R2SCAN
LUSE_VDW = True
BPARAM = 11.95
CPARAM = 0.0093
ICHARG = 11
LOPTICS = True
OMEGAMAX = 120
NEDOS = 12001
CSHIFT = 1e-06
```

#### Convergence

On the 4×3×3 mesh VASP's real part begins with the static tensor:

```
  frequency dependent      REAL DIELECTRIC FUNCTION (independent particle, no local field effects) density-density
     E(ev)        X           Y           Z          XY          YZ          ZX
    0.000000    4.873673    4.563968    4.764154    0.000000    0.000000   -0.393979
```

On the 5×4×4 mesh VASP's real part begins with the static tensor:

```
  frequency dependent      REAL DIELECTRIC FUNCTION (independent particle, no local field effects) density-density
     E(ev)        X           Y           Z          XY          YZ          ZX
    0.000000    4.885639    4.603725    4.775010    0.000000    0.000000   -0.393832
```

| Mesh | Distinct points | Bands | Complete to (eV) | Least direct gap (eV) | ε₁(0) along x | Along y | Along z | Mean |
| --- | --- | --- | --- | --- | --- | --- | --- | --- |
| 4×3×3 | 15 | 180 | 23.56 | 3.355 | 4.874 | 4.564 | 4.764 | 4.734 |
| 5×4×4 | 30 | 184 | 24.11 | 3.309 | 4.886 | 4.604 | 4.775 | 4.755 |

A run is complete up to its top band's lowest level, measured from the valence top. VASP rounds the number of bands up to suit its processors, so two meshes can have unlike numbers. The finer mesh is the one used from here on. As a check, the static limit was also summed directly from the dipoles at the mesh's points, as ε = 1 + (8π e²/V) Σ w r²/ΔE, where r² is the squared dipole as a mean over x, y and z, with e² = 14.400 eV Å, V = 298.93 Å³ and w each point's weight with its spins. That gives 4.761, against 4.755 from VASP. Up to 21 eV, where both runs are complete, this sum is 4.525 on the coarser mesh and 4.534 on the finer. The table shows how this sum and the oscillator strengths build up with the transitions' energy.

| Up to (eV) | ε₁(0) so far | Electrons' worth of strength |
| --- | --- | --- |
| 4 | 1.317 | 0.96 |
| 5 | 1.927 | 3.66 |
| 6 | 2.601 | 8.08 |
| 7 | 3.062 | 12.26 |
| 8 | 3.350 | 15.76 |
| 9 | 3.583 | 19.39 |
| 10 | 3.774 | 23.12 |
| 11 | 3.939 | 27.06 |
| 12 | 4.058 | 30.46 |
| 14 | 4.191 | 35.23 |
| 16 | 4.299 | 40.51 |
| 18 | 4.393 | 46.41 |
| 20 | 4.484 | 53.53 |
| 22 | 4.573 | 62.02 |
| 24 | 4.638 | 69.39 |
| 26 | 4.692 | 76.66 |
| 28 | 4.717 | 80.60 |
| 30 | 4.730 | 83.06 |
| all | 4.761 | 92.12 |

A complete set of bands would give about the cell's 160 electrons, so 68 are missing, all in transitions above 24.11 eV. One electron's strength at the energy ΔE adds (4π e² ħ²/mV)/ΔE² = 4.61 eV²/ΔE² to the static permittivity. So the permittivity here is too low, by at most 68 × 4.61/24.11² = 0.54, and by less as far as those transitions lie higher.

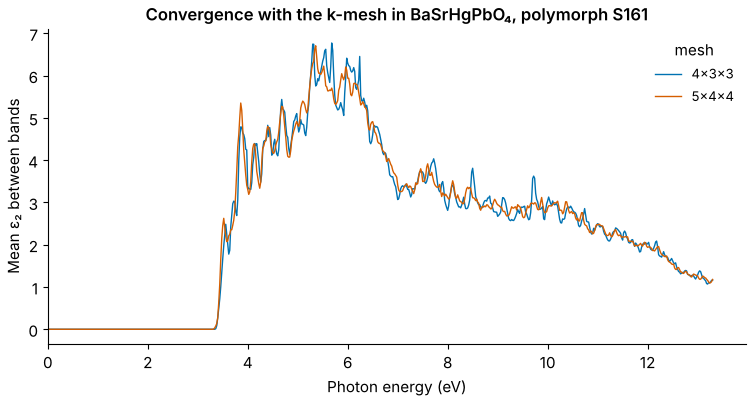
The mean ε₂ of transitions between bands on each k-mesh, as calculated, with no shift and no further smoothing.

#### The gap

The band edges were sought on the finer mesh and in a further run at the held density, at Γ and at the band edges' own points. These are VASP's levels in eV round the gap, where the edges and the least direct gap lie.

```
 k-point     2 :       0.0000    0.5000    0.0000
  band No.  band energies     occupation
     79       2.8660      2.00000
     80       3.2787      2.00000
     81       6.7442      0.00000
     82       7.1169      0.00000
 k-point     1 :       0.0000    0.0000    0.5000
  band No.  band energies     occupation
     79       2.7357      2.00000
     80       3.0773      2.00000
     81       6.3859      0.00000
     82       7.1229      0.00000
```

So r²SCAN+rVV10 has the valence top at (0, 0.5, 0) and the conduction bottom at (0, 0, 0.5), and its gap is 6.3859 − 3.2787 = 3.107 eV. The least direct gap is 3.309 eV, at (0, 0, 0.5).

A semilocal functional tends to make gaps too narrow, so the levels were calculated again in the hybrid HSE06. A gap needs fewer k-points than a spectrum does. It was run at 500 eV on a 3×2×2 mesh, with the band edges' own points added at no weight where the mesh lacks them. r²SCAN was run first with the same settings and no rVV10, to give the starting orbitals and a gap to compare with.

```
 k-point     3 :       0.0000    0.5000    0.0000
  band No.  band energies     occupation
     79       2.8890      2.00000
     80       3.3045      2.00000
     81       6.7969      0.00000
     82       7.1705      0.00000
 k-point     5 :       0.0000    0.0000    0.5000
  band No.  band energies     occupation
     79       2.7593      2.00000
     80       3.1040      2.00000
     81       6.4373      0.00000
     82       7.1793      0.00000
```

Its gap is 6.4373 − 3.3045 = 3.133 eV, and its least direct gap among these few points 3.333 eV. The hybrid then took these settings and cycles.

```
ENCUT = 500
NBANDS = 92
GGA = PE
LHFCALC = True
HFSCREEN = 0.20787
PRECFOCK = Fast
```

```
       N       E                     dE             d eps       ncg     rms          rms(c)
DAV:   1    -0.114671240881E+03   -0.11467E+03   -0.67256E+00  2252   0.428E+01    0.550E+00
DAV:   2    -0.114674864045E+03   -0.36232E-02   -0.58140E-01  2554   0.699E+00    0.728E+00
DAV:   3    -0.114629240124E+03    0.45624E-01   -0.81426E-02  2250   0.432E+00    0.703E+00
DAV:   4    -0.114612521340E+03    0.16719E-01   -0.33530E-02  1996   0.260E+00    0.582E+00
DAV:   5    -0.114606473516E+03    0.60478E-02   -0.10387E-02  1516   0.141E+00    0.449E+00
DAV:   6    -0.114604218489E+03    0.22550E-02   -0.39369E-03  1360   0.834E-01    0.349E+00
DAV:   7    -0.114603474237E+03    0.74425E-03   -0.24704E-03  1390   0.524E-01    0.278E+00
DAV:   8    -0.114603180230E+03    0.29401E-03   -0.73971E-04  1034   0.375E-01    0.212E+00
DAV:   9    -0.114603052176E+03    0.12805E-03   -0.40748E-04   896   0.277E-01
   1 F= -.11460305E+03 E0= -.11460305E+03  d E =-.412180E-28
```

These are its levels at every point that was run.

```
 k-point     1 :       0.0000    0.0000    0.0000
  band No.  band energies     occupation
     79       2.0426      2.00000
     80       2.6899      2.00000
     81       6.8967      0.00000
     82       7.3768      0.00000
 k-point     2 :       0.3333    0.0000    0.0000
  band No.  band energies     occupation
     79       2.3532      2.00000
     80       2.5725      2.00000
     81       6.7860      0.00000
     82       6.9305      0.00000
 k-point     3 :       0.0000    0.5000    0.0000
  band No.  band energies     occupation
     79       2.1375      2.00000
     80       2.8231      2.00000
     81       7.0386      0.00000
     82       7.4130      0.00000
 k-point     4 :       0.3333    0.5000    0.0000
  band No.  band energies     occupation
     79       2.5323      2.00000
     80       2.6596      2.00000
     81       6.8429      0.00000
     82       7.0841      0.00000
 k-point     5 :       0.0000    0.0000    0.5000
  band No.  band energies     occupation
     79       2.0282      2.00000
     80       2.6660      2.00000
     81       6.6893      0.00000
     82       7.3994      0.00000
 k-point     6 :       0.3333    0.0000    0.5000
  band No.  band energies     occupation
     79       2.2996      2.00000
     80       2.5444      2.00000
     81       6.9356      0.00000
     82       6.9768      0.00000
 k-point     7 :       0.0000    0.5000    0.5000
  band No.  band energies     occupation
     79       2.1039      2.00000
     80       2.7272      2.00000
     81       6.9324      0.00000
     82       7.3305      0.00000
 k-point     8 :       0.3333    0.5000    0.5000
  band No.  band energies     occupation
     79       2.6091      2.00000
     80       2.6652      2.00000
     81       7.0019      0.00000
     82       7.3673      0.00000
```

The valence top lies at (0, 0.5, 0) and the conduction bottom at (0, 0, 0.5), so the gap is 6.6893 − 2.8231 = 3.866 eV. Among these points the least direct gap is 4.023 eV, at (0, 0, 0.5). At the same settings the hybrid thus changes the gap by +0.733 eV. Those settings, with no rVV10, a lower cutoff and fewer points, take the gap from r²SCAN+rVV10's 3.107 to 3.133 eV, which no error bar here covers. Against the gap of the spectrum's own bands, HSE06's lies 3.8662 − 3.1072 = 0.7590 eV higher. Moving all their empty levels up by that puts their least direct gap at 3.309 + 0.759 = 4.07 eV.

For an error bar both were run again on a 2×2×2 mesh. First r²SCAN, then HSE06:

```
 k-point     3 :       0.0000    0.5000    0.0000
  band No.  band energies     occupation
     79       2.8990      2.00000
     80       3.3047      2.00000
     81       6.7980      0.00000
     82       7.1718      0.00000
 k-point     5 :       0.0000    0.0000    0.5000
  band No.  band energies     occupation
     79       2.7684      2.00000
     80       3.1039      2.00000
     81       6.4384      0.00000
     82       7.1813      0.00000
```

```
 k-point     3 :       0.0000    0.5000    0.0000
  band No.  band energies     occupation
     79       2.1435      2.00000
     80       2.8218      2.00000
     81       7.0395      0.00000
     82       7.4138      0.00000
 k-point     5 :       0.0000    0.0000    0.5000
  band No.  band energies     occupation
     79       2.0307      2.00000
     80       2.6647      2.00000
     81       6.6906      0.00000
     82       7.4005      0.00000
```

Here the gaps are 6.4384 − 3.3047 = 3.134 eV and 6.6906 − 2.8218 = 3.869 eV, so the hybrid's change is +0.735 eV. HSE06's gaps on the two meshes differ by |3.8662 − 3.8688| = 0.0026 eV.

Heavy atoms' orbitals make up part of the band edges, so r²SCAN was also run with spinors and spin–orbit coupling, self-consistently on a 2×2×2 mesh with the band edges' own points added. Without the coupling it gave edges that are already printed above. These are the edges with it, where each level holds one electron.

```
 k-point     8 :       0.5000    0.5000    0.5000
  band No.  band energies     occupation
    157       3.2761      1.00000
    158       3.2761      1.00000
    159       3.2990      1.00000
    160       3.2990      1.00000
    161       6.9225      0.00000
    162       6.9225      0.00000
    163       6.9367      0.00000
    164       6.9367      0.00000
 k-point     5 :       0.0000    0.0000    0.5000
  band No.  band energies     occupation
    157       2.7789      1.00000
    158       2.7789      1.00000
    159       3.0817      1.00000
    160       3.0817      1.00000
    161       6.3965      0.00000
    162       6.3965      0.00000
    163       6.9992      0.00000
    164       6.9992      0.00000
```

The gap goes from 6.4384 − 3.3047 = 3.134 eV to 6.3965 − 3.2990 = 3.097 eV, a change of -0.036 eV. Added to HSE06's gap, that gives 3.83 eV. The spectrum below leaves the coupling out.

#### Which transitions are allowed

A transition's oscillator strength along an axis is f = ΔE |r|² / (ħ²/2m), with r the dipole between its two states, read from VASP's file WAVEDER. It is added up over degenerate levels, for one spin. ħ²/2m is 3.810 eV Å². Here and below, physical constants are CODATA's. V1 is the highest filled band and C1 the lowest empty one. Here a transition counts as allowed if f reaches 0.05 along some axis, as forbidden if it stays under 0.001, and as weak in between. These are the lowest at the points of the further run, among those from at most the 11 highest filled bands to at most the 7 lowest empty ones, with r²SCAN+rVV10's own energies.

At (0, 0, 0.5):

| ΔE (eV) | From | To | r² along x, y, z (Å²) | f along x | f along y | f along z | Kind |
| --- | --- | --- | --- | --- | --- | --- | --- |
| 3.309 | V1 (O p 65%, Pb s 17% and Pb p 12%) | C1 (O p 41% and Hg d 20%) | 0.0000, 0.0606, 0.0000 | 0.0000 | 0.0527 | 0.0000 | allowed |
| 3.650 | V2 (O p 84%) | C1 (O p 41% and Hg d 20%) | 0.0012, 0.0000, 0.0055 | 0.0012 | 0.0000 | 0.0053 | weak |
| 3.672 | V3 (O p 77% and Hg d 16%) | C1 (O p 41% and Hg d 20%) | 0.0000, 0.0160, 0.0000 | 0.0000 | 0.0154 | 0.0000 | weak |
| 3.734 | V4 (O p 78%) | C1 (O p 41% and Hg d 20%) | 0.0039, 0.0000, 0.4719 | 0.0038 | 0.0000 | 0.4625 | allowed |
| 3.865 | V5 (O p 77%) | C1 (O p 41% and Hg d 20%) | 0.2886, 0.0000, 0.4488 | 0.2928 | 0.0000 | 0.4553 | allowed |
| 3.878 | V6 (O p 91%) | C1 (O p 41% and Hg d 20%) | 0.0000, 0.2665, 0.0000 | 0.0000 | 0.2713 | 0.0000 | allowed |
| 3.914 | V7 (O p 81%) | C1 (O p 41% and Hg d 20%) | 0.0000, 0.0546, 0.0000 | 0.0000 | 0.0561 | 0.0000 | allowed |
| 4.046 | V1 (O p 65%, Pb s 17% and Pb p 12%) | C2 (Ba d 30%, Pb p 23% and Sr d 16%) | 0.0000, 0.2486, 0.0000 | 0.0000 | 0.2640 | 0.0000 | allowed |
| 4.049 | V1 (O p 65%, Pb s 17% and Pb p 12%) | C3 (O p 24%, Hg s 17% and Pb p 17%) | 0.2528, 0.0000, 0.5696 | 0.2686 | 0.0000 | 0.6053 | allowed |
| 4.213 | V8 (O p 88%) | C1 (O p 41% and Hg d 20%) | 0.1356, 0.0000, 0.0834 | 0.1499 | 0.0000 | 0.0922 | allowed |
| 4.254 | V9 (O p 92%) | C1 (O p 41% and Hg d 20%) | 0.0000, 0.0624, 0.0000 | 0.0000 | 0.0697 | 0.0000 | allowed |
| 4.311 | V10 (O p 84%) | C1 (O p 41% and Hg d 20%) | 0.0000, 0.0057, 0.0000 | 0.0000 | 0.0065 | 0.0000 | weak |

At (0, 0.5, 0):

| ΔE (eV) | From | To | r² along x, y, z (Å²) | f along x | f along y | f along z | Kind |
| --- | --- | --- | --- | --- | --- | --- | --- |
| 3.466 | V1 (O p 72% and Pb s 13%) | C1 (O p 37%, Hg d 16% and Pb p 13%) | 0.0000, 0.0958, 0.0000 | 0.0000 | 0.0871 | 0.0000 | allowed |
| 3.838 | V1 (O p 72% and Pb s 13%) | C2 (O p 39%, Ba d 11% and Hg s 10%) | 0.1742, 0.0000, 0.3004 | 0.1755 | 0.0000 | 0.3026 | allowed |
| 3.878 | V2 (O p 85%) | C1 (O p 37%, Hg d 16% and Pb p 13%) | 0.0119, 0.0000, 0.0401 | 0.0121 | 0.0000 | 0.0408 | weak |
| 3.928 | V3 (O p 81% and Hg d 13%) | C1 (O p 37%, Hg d 16% and Pb p 13%) | 0.0020, 0.0000, 0.0017 | 0.0021 | 0.0000 | 0.0017 | weak |
| 3.954 | V4 (O p 81% and Hg d 12%) | C1 (O p 37%, Hg d 16% and Pb p 13%) | 0.0000, 0.0241, 0.0000 | 0.0000 | 0.0250 | 0.0000 | weak |
| 3.993 | V5 (O p 81% and Hg d 13%) | C1 (O p 37%, Hg d 16% and Pb p 13%) | 0.0000, 0.0004, 0.0000 | 0.0000 | 0.0005 | 0.0000 | forbidden |
| 4.035 | V1 (O p 72% and Pb s 13%) | C3 (O p 28%, Pb p 14%, Hg s 12% and Ba d 10%) | 0.0000, 0.1697, 0.0000 | 0.0000 | 0.1797 | 0.0000 | allowed |
| 4.045 | V6 (O p 78%) | C1 (O p 37%, Hg d 16% and Pb p 13%) | 0.5227, 0.0000, 0.0044 | 0.5549 | 0.0000 | 0.0047 | allowed |
| 4.089 | V1 (O p 72% and Pb s 13%) | C4 (Ba d 42%, O p 19% and Sr d 15%) | 0.0027, 0.0000, 0.0225 | 0.0029 | 0.0000 | 0.0241 | weak |
| 4.251 | V2 (O p 85%) | C2 (O p 39%, Ba d 11% and Hg s 10%) | 0.0000, 0.0939, 0.0000 | 0.0000 | 0.1048 | 0.0000 | allowed |
| 4.301 | V3 (O p 81% and Hg d 13%) | C2 (O p 39%, Ba d 11% and Hg s 10%) | 0.0000, 0.0270, 0.0000 | 0.0000 | 0.0304 | 0.0000 | weak |
| 4.302 | V7 (O p 90%) | C1 (O p 37%, Hg d 16% and Pb p 13%) | 0.0000, 0.0213, 0.0000 | 0.0000 | 0.0241 | 0.0000 | weak |

At Γ:

| ΔE (eV) | From | To | r² along x, y, z (Å²) | f along x | f along y | f along z | Kind |
| --- | --- | --- | --- | --- | --- | --- | --- |
| 3.519 | V1 (O p 69%, Pb s 15% and Pb p 10%) | C1 (O p 25% and Pb p 25%) | 0.0000, 0.1539, 0.0000 | 0.0000 | 0.1421 | 0.0000 | allowed |
| 3.816 | V2 (O p 84%) | C1 (O p 25% and Pb p 25%) | 0.0000, 0.0093, 0.0000 | 0.0000 | 0.0093 | 0.0000 | weak |
| 3.856 | V1 (O p 69%, Pb s 15% and Pb p 10%) | C2 (O p 42%, Hg d 19% and Hg s 14%) | 0.1440, 0.0000, 0.0139 | 0.1457 | 0.0000 | 0.0141 | allowed |
| 3.966 | V3 (O p 80% and Hg d 15%) | C1 (O p 25% and Pb p 25%) | 0.0298, 0.0000, 0.0237 | 0.0311 | 0.0000 | 0.0247 | weak |
| 4.027 | V4 (O p 85%) | C1 (O p 25% and Pb p 25%) | 0.0000, 0.0080, 0.0000 | 0.0000 | 0.0084 | 0.0000 | weak |
| 4.122 | V5 (O p 80%) | C1 (O p 25% and Pb p 25%) | 0.0844, 0.0000, 0.0287 | 0.0913 | 0.0000 | 0.0310 | allowed |
| 4.153 | V2 (O p 84%) | C2 (O p 42%, Hg d 19% and Hg s 14%) | 0.0010, 0.0000, 0.0004 | 0.0010 | 0.0000 | 0.0005 | weak |
| 4.158 | V6 (O p 91%) | C1 (O p 25% and Pb p 25%) | 0.0001, 0.0000, 0.1066 | 0.0001 | 0.0000 | 0.1163 | allowed |
| 4.201 | V1 (O p 69%, Pb s 15% and Pb p 10%) | C3 (Ba d 27% and O p 26%) | 0.0000, 0.1075, 0.0000 | 0.0000 | 0.1186 | 0.0000 | allowed |
| 4.204 | V1 (O p 69%, Pb s 15% and Pb p 10%) | C4 (O p 24%, Ba d 19%, Pb p 18% and Hg p 11%) | 0.0764, 0.0000, 0.0017 | 0.0843 | 0.0000 | 0.0019 | allowed |
| 4.245 | V7 (O p 89%) | C1 (O p 25% and Pb p 25%) | 0.0007, 0.0000, 0.0086 | 0.0008 | 0.0000 | 0.0096 | weak |
| 4.300 | V8 (O p 85%) | C1 (O p 25% and Pb p 25%) | 0.0000, 0.0093, 0.0000 | 0.0000 | 0.0105 | 0.0000 | weak |

The lowest transition, at (0, 0, 0.5), goes from O p 65%, Pb s 17% and Pb p 12% to O p 41% and Hg d 20%. It is allowed, with f = 0.053 along y.

#### The spectrum

These are rows of VASP's imaginary part, every 0.1 eV and then every 0.5, on the 5×4×4 mesh, from just under the gap, before any shift.

```
  frequency dependent IMAGINARY DIELECTRIC FUNCTION (independent particle, no local field effects) density-density
     E(ev)      X         Y         Z        XY        YZ        ZX
    3.100000    0.000000    0.000000    0.000000    0.000000    0.000000    0.000000
    3.200000    0.000000    0.000000    0.000000    0.000000    0.000000    0.000000
    3.300000    0.000000    0.000000    0.000000    0.000000    0.000000    0.000000
    3.400000    0.049444    0.152308    0.470293    0.000000    0.000000    0.081880
    3.500000    0.588283    4.705163    2.026778    0.000000    0.000000    0.407027
    3.600000    1.339513    3.186737    1.720593    0.000000    0.000000    0.590267
    3.700000    1.781413    4.051190    1.557391    0.000000    0.000000    0.616053
    3.800000    2.892997    6.771257    3.362026    0.000000    0.000000    0.752568
    3.900000    4.513026    5.611638    4.114961    0.000000    0.000000    0.318407
    4.000000    2.828180    4.004470    3.191042    0.000000    0.000000   -0.400247
    4.100000    3.786259    4.777989    4.306720    0.000000    0.000000   -1.453341
    4.200000    2.759050    4.838233    3.232097    0.000000    0.000000   -1.156448
    4.300000    3.751198    5.545984    3.882093    0.000000    0.000000   -1.632694
    4.400000    3.759555    6.338428    4.291685    0.000000    0.000000   -1.475344
    4.500000    3.684811    4.402817    4.438427    0.000000    0.000000   -1.009533
    4.600000    4.276777    5.237653    3.925161    0.000000    0.000000   -1.298404
    4.700000    5.407459    5.433895    4.961609    0.000000    0.000000   -1.653488
    4.800000    4.070806    3.393899    4.755471    0.000000    0.000000   -0.908296
    4.900000    4.999772    3.502418    5.269855    0.000000    0.000000   -1.242367
    5.000000    5.715930    3.227469    5.538746    0.000000    0.000000   -1.454315
    5.100000    7.131947    3.247053    5.802813    0.000000    0.000000   -1.779309
    5.200000    7.064704    3.271330    5.015045    0.000000    0.000000   -1.201704
    5.300000    8.627186    3.483924    6.791009    0.000000    0.000000   -2.104941
    5.400000    8.580290    3.774129    6.067469    0.000000    0.000000   -1.743045
    5.500000    8.643190    3.452802    6.310375    0.000000    0.000000   -1.752860
    5.600000    7.883624    3.142569    5.876217    0.000000    0.000000   -1.969204
    5.700000    7.385005    3.416987    6.065077    0.000000    0.000000   -1.315647
    5.800000    6.948330    3.573030    5.667677    0.000000    0.000000   -1.405720
    5.900000    7.778894    3.816137    6.291703    0.000000    0.000000   -1.543964
    6.000000    7.872551    3.865536    6.048814    0.000000    0.000000   -1.111707
    6.100000    7.213631    3.405514    6.174726    0.000000    0.000000   -1.611100
    6.200000    7.313091    3.436044    6.516559    0.000000    0.000000   -2.085721
    6.300000    7.140758    3.496203    5.569728    0.000000    0.000000   -1.973819
    6.400000    6.780926    2.943640    4.934804    0.000000    0.000000   -1.400601
    6.500000    6.613068    3.287177    4.781615    0.000000    0.000000   -0.825909
    6.600000    5.354674    3.447145    4.488652    0.000000    0.000000   -0.351068
    6.700000    4.673299    3.623016    4.264247    0.000000    0.000000   -0.305003
    6.800000    4.281776    3.653204    4.087089    0.000000    0.000000   -0.471040
    6.900000    3.975841    3.378197    3.940137    0.000000    0.000000   -0.501802
    7.000000    3.535748    3.160844    3.462023    0.000000    0.000000   -0.511514
    7.100000    3.410861    3.172279    3.273459    0.000000    0.000000   -0.481733
    7.200000    3.537055    3.111958    3.521330    0.000000    0.000000   -0.331099
    7.300000    3.564481    2.786654    3.467286    0.000000    0.000000   -0.104767
    7.400000    3.836068    2.891085    3.567733    0.000000    0.000000   -0.120392
    7.500000    3.850187    3.088375    3.353201    0.000000    0.000000   -0.236007
    7.600000    4.038580    3.679924    3.977785    0.000000    0.000000   -0.428469
    7.700000    4.049855    3.220822    3.502835    0.000000    0.000000   -0.486808
    7.800000    3.444988    3.123180    3.498063    0.000000    0.000000   -0.404800
    7.900000    3.128179    3.032199    3.588005    0.000000    0.000000   -0.381905
    8.000000    2.949432    2.920050    3.469105    0.000000    0.000000   -0.351912
    8.100000    3.432148    3.100684    4.135842    0.000000    0.000000   -0.123128
    8.200000    2.686334    3.235065    3.691405    0.000000    0.000000   -0.253186
    8.300000    2.463677    3.087626    3.322448    0.000000    0.000000   -0.208564
    8.400000    2.781508    3.601999    3.650567    0.000000    0.000000   -0.188771
    8.500000    2.726911    3.138993    3.448968    0.000000    0.000000   -0.048576
    8.600000    2.546896    2.960180    3.447517    0.000000    0.000000   -0.009124
    8.700000    2.328045    3.111220    3.245592    0.000000    0.000000    0.064012
    8.800000    2.163420    3.376077    3.244852    0.000000    0.000000    0.098904
    8.900000    2.138267    3.542314    3.106322    0.000000    0.000000    0.301699
    9.000000    2.153895    3.434904    3.258595    0.000000    0.000000    0.402315
    9.100000    2.019311    3.476152    2.904270    0.000000    0.000000    0.432704
    9.200000    2.143485    3.118606    2.781569    0.000000    0.000000    0.336304
    9.300000    2.485540    3.095397    3.000319    0.000000    0.000000    0.284440
    9.400000    2.750022    3.209316    3.054953    0.000000    0.000000    0.258802
    9.500000    2.178250    3.213347    2.573506    0.000000    0.000000    0.366638
    9.600000    2.619995    3.457876    2.752646    0.000000    0.000000    0.274274
    9.700000    2.468776    3.577575    2.890166    0.000000    0.000000    0.289334
    9.800000    2.418424    3.039484    2.988867    0.000000    0.000000    0.362028
    9.900000    2.537330    3.515967    2.815025    0.000000    0.000000    0.349432
   10.000000    2.608161    3.518628    2.525633    0.000000    0.000000    0.295884
   10.100000    2.403526    3.767249    2.661001    0.000000    0.000000    0.294144
   10.200000    2.492496    3.811955    2.773200    0.000000    0.000000    0.159531
   10.300000    2.241795    3.436710    2.457547    0.000000    0.000000    0.170400
   10.400000    2.518355    3.479198    2.748012    0.000000    0.000000    0.168978
   10.500000    2.582253    2.872817    2.723903    0.000000    0.000000    0.389413
   10.600000    2.467685    2.848075    2.661760    0.000000    0.000000    0.287370
   10.700000    2.591892    2.973966    2.897880    0.000000    0.000000    0.488736
   10.800000    2.041238    2.700043    2.312930    0.000000    0.000000    0.115205
   10.900000    2.048265    2.678001    2.031775    0.000000    0.000000    0.094214
   11.000000    2.340699    2.718090    2.337213    0.000000    0.000000    0.157260
   11.100000    2.213999    2.661443    2.466359    0.000000    0.000000    0.057461
   11.200000    2.060242    2.465423    2.159734    0.000000    0.000000   -0.133532
   11.300000    1.976828    2.505230    2.158508    0.000000    0.000000   -0.111570
   11.400000    2.037950    2.475120    2.173877    0.000000    0.000000   -0.140610
   11.500000    2.210698    2.162456    2.204992    0.000000    0.000000   -0.217488
   11.600000    2.220309    2.038858    2.354394    0.000000    0.000000   -0.220405
   11.700000    2.174019    1.936019    2.193086    0.000000    0.000000   -0.033247
   11.800000    2.187204    1.686083    2.032410    0.000000    0.000000    0.041495
   11.900000    2.154577    1.727101    1.998299    0.000000    0.000000   -0.093388
   12.000000    2.191060    1.616952    1.976730    0.000000    0.000000   -0.163712
   12.100000    2.121264    1.453011    1.970749    0.000000    0.000000   -0.118434
   12.200000    2.256186    1.498233    2.112044    0.000000    0.000000   -0.019631
   12.300000    1.854007    1.501194    1.915267    0.000000    0.000000   -0.082769
   12.400000    1.782740    1.333460    1.806959    0.000000    0.000000   -0.030298
   12.500000    1.530599    1.381732    1.674680    0.000000    0.000000    0.004899
   12.600000    1.389476    1.371633    1.610223    0.000000    0.000000   -0.021185
   12.700000    1.276877    1.194934    1.520388    0.000000    0.000000    0.087185
   12.800000    1.250170    1.183064    1.503095    0.000000    0.000000    0.108511
   12.900000    1.198377    1.169071    1.459344    0.000000    0.000000    0.193716
   13.000000    1.176258    1.206979    1.403896    0.000000    0.000000    0.126900
   13.100000    1.184978    1.131953    1.478037    0.000000    0.000000    0.218572
   13.200000    1.043734    1.195322    1.242703    0.000000    0.000000    0.148385
   13.300000    1.027112    1.154358    1.371037    0.000000    0.000000    0.208218
   13.500000    1.013541    1.124126    1.220513    0.000000    0.000000    0.190788
   14.000000    0.879987    0.969909    1.093705    0.000000    0.000000    0.122381
   14.500000    1.011737    1.203316    1.313400    0.000000    0.000000    0.109539
   15.000000    1.233827    1.649126    1.306604    0.000000    0.000000    0.302923
   15.500000    1.365471    1.338521    1.169531    0.000000    0.000000    0.270623
   16.000000    1.504218    1.209590    1.320678    0.000000    0.000000    0.031455
   16.500000    1.332369    1.420346    1.189875    0.000000    0.000000    0.266652
   17.000000    1.268929    1.381167    1.081463    0.000000    0.000000   -0.011633
   17.500000    1.192484    1.283955    1.405000    0.000000    0.000000   -0.144601
   18.000000    1.176058    1.077463    1.334152    0.000000    0.000000   -0.174503
   18.500000    1.346791    1.152050    1.361156    0.000000    0.000000   -0.095987
   19.000000    1.533768    1.290572    1.495740    0.000000    0.000000   -0.128388
   19.500000    1.336104    1.254352    1.320258    0.000000    0.000000    0.002839
   20.000000    1.651853    1.603416    1.490180    0.000000    0.000000    0.187377
   20.500000    1.673763    1.564160    1.418754    0.000000    0.000000    0.080957
   21.000000    1.332827    1.398381    1.235344    0.000000    0.000000   -0.091728
   21.500000    1.203837    1.356646    1.272299    0.000000    0.000000    0.061436
   22.000000    1.252510    1.346489    1.108376    0.000000    0.000000    0.009946
   22.500000    1.294716    1.465801    1.181909    0.000000    0.000000   -0.113207
   23.000000    1.201443    1.095191    1.072347    0.000000    0.000000    0.020763
   23.500000    1.096333    1.025960    0.947073    0.000000    0.000000    0.025900
   24.000000    0.961987    1.083266    0.958228    0.000000    0.000000   -0.010753
```

Every transition under 30 eV was moved up by the 0.759 eV that brings the gap to HSE06's, with its dipole kept, and ε₁ was found again. That takes the mean static permittivity from 4.75 to 4.38, with principal values from 4.10 to 4.79.

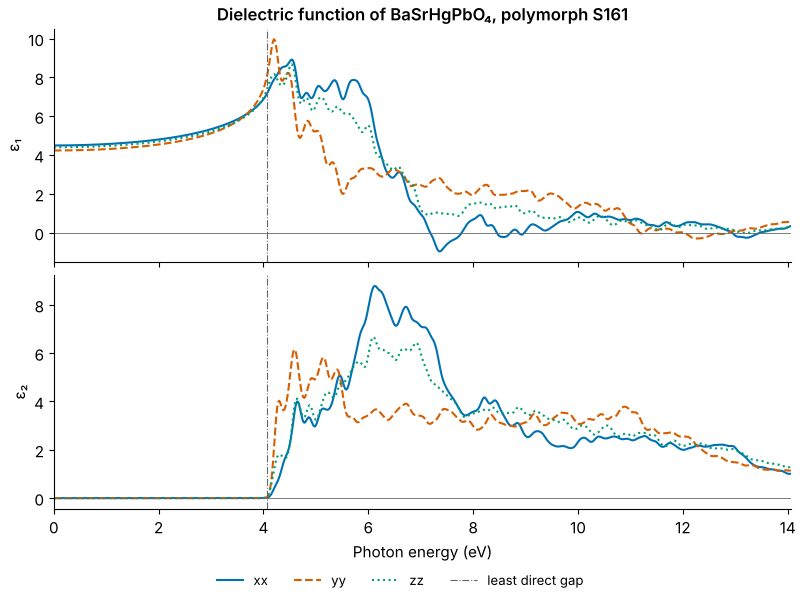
The real (top) and imaginary (bottom) diagonal parts of the dielectric tensor from independent transitions in r²SCAN+rVV10, moved up by 0.76 eV to HSE06's gap, smoothed by 0.05 eV.

The table gives the tensor that results, in the axes above, each value as a mean over 0.02 eV. The complex index is n + ik = √ε, the absorption coefficient is α = 4πk/λ, and the reflectance face on is |(√ε − 1)/(√ε + 1)|². In the table n, k and α are those of the mean of the tensor's diagonal, and R is the mean over its three principal polarisations.

| Energy (eV) | ε₁ xx | ε₁ yy | ε₁ zz | ε₁ xz | ε₂ xx | ε₂ yy | ε₂ zz | ε₂ xz | n | k | α (1/µm) | R (%) |
| --- | --- | --- | --- | --- | --- | --- | --- | --- | --- | --- | --- | --- |
| 0.0 | 4.50 | 4.24 | 4.40 | -0.34 | 0.00 | 0.00 | 0.00 | 0.00 | 2.092 | 0.000 | 0.00 | 12.5 |
| 0.5 | 4.51 | 4.25 | 4.42 | -0.34 | 0.00 | 0.00 | 0.00 | 0.00 | 2.096 | 0.000 | 0.00 | 12.5 |
| 1.0 | 4.57 | 4.31 | 4.47 | -0.35 | 0.00 | 0.00 | 0.00 | 0.00 | 2.109 | 0.000 | 0.00 | 12.7 |
| 1.5 | 4.66 | 4.40 | 4.56 | -0.37 | 0.00 | 0.00 | 0.00 | 0.00 | 2.130 | 0.000 | 0.00 | 13.0 |
| 2.0 | 4.80 | 4.55 | 4.70 | -0.39 | 0.00 | 0.00 | 0.00 | 0.00 | 2.164 | 0.000 | 0.00 | 13.5 |
| 2.5 | 5.02 | 4.77 | 4.91 | -0.42 | 0.00 | 0.00 | 0.00 | 0.00 | 2.213 | 0.000 | 0.00 | 14.2 |
| 3.0 | 5.33 | 5.12 | 5.22 | -0.46 | 0.00 | 0.00 | 0.00 | 0.00 | 2.286 | 0.000 | 0.00 | 15.3 |
| 3.1 | 5.41 | 5.21 | 5.30 | -0.47 | 0.00 | 0.00 | 0.00 | 0.00 | 2.305 | 0.000 | 0.00 | 15.6 |
| 3.2 | 5.50 | 5.32 | 5.39 | -0.48 | 0.00 | 0.00 | 0.00 | 0.00 | 2.325 | 0.000 | 0.00 | 15.9 |
| 3.3 | 5.60 | 5.44 | 5.50 | -0.49 | 0.00 | 0.00 | 0.00 | 0.00 | 2.348 | 0.000 | 0.00 | 16.2 |
| 3.4 | 5.72 | 5.58 | 5.61 | -0.50 | 0.00 | 0.00 | 0.00 | 0.00 | 2.374 | 0.000 | 0.00 | 16.6 |
| 3.5 | 5.84 | 5.74 | 5.74 | -0.51 | 0.00 | 0.00 | 0.00 | 0.00 | 2.403 | 0.000 | 0.00 | 17.0 |
| 3.6 | 5.98 | 5.93 | 5.89 | -0.52 | 0.00 | 0.00 | 0.00 | 0.00 | 2.436 | 0.000 | 0.00 | 17.4 |
| 3.7 | 6.14 | 6.16 | 6.07 | -0.53 | 0.00 | 0.00 | 0.00 | 0.00 | 2.475 | 0.000 | 0.00 | 18.0 |
| 3.8 | 6.34 | 6.45 | 6.28 | -0.54 | 0.00 | 0.00 | 0.00 | 0.00 | 2.521 | 0.000 | 0.00 | 18.6 |
| 3.9 | 6.57 | 6.82 | 6.55 | -0.55 | 0.00 | 0.00 | 0.00 | 0.00 | 2.578 | 0.000 | 0.00 | 19.4 |
| 4.0 | 6.86 | 7.37 | 6.92 | -0.54 | 0.00 | 0.00 | 0.00 | 0.00 | 2.656 | 0.000 | 0.00 | 20.5 |
| 4.1 | 7.30 | 8.35 | 7.62 | -0.47 | 0.01 | 0.03 | 0.07 | 0.02 | 2.785 | 0.006 | 0.27 | 22.2 |
| 4.2 | 7.99 | 10.85 | 8.42 | -0.37 | 0.47 | 1.64 | 1.17 | 0.27 | 3.020 | 0.181 | 7.72 | 25.3 |
| 4.3 | 8.35 | 7.51 | 7.49 | -0.59 | 0.74 | 4.62 | 1.85 | 0.41 | 2.822 | 0.426 | 18.56 | 24.2 |
| 4.4 | 8.52 | 8.11 | 7.52 | -0.88 | 1.78 | 3.35 | 1.62 | 0.69 | 2.865 | 0.393 | 17.52 | 24.2 |
| 4.5 | 8.86 | 8.55 | 8.70 | -1.16 | 1.97 | 4.64 | 1.84 | 0.68 | 2.988 | 0.471 | 21.49 | 26.2 |
| 4.6 | 9.11 | 6.06 | 8.50 | -1.82 | 3.92 | 6.58 | 4.54 | 0.70 | 2.936 | 0.854 | 39.83 | 28.3 |
| 4.7 | 6.59 | 4.55 | 6.50 | -2.28 | 3.66 | 4.46 | 3.67 | 0.03 | 2.545 | 0.772 | 36.79 | 23.1 |
| 4.8 | 7.46 | 5.73 | 7.11 | -2.36 | 2.88 | 3.92 | 2.98 | -0.57 | 2.672 | 0.610 | 29.68 | 22.6 |
| 4.9 | 6.65 | 5.57 | 6.11 | -1.61 | 3.46 | 5.33 | 4.31 | -1.60 | 2.610 | 0.837 | 41.55 | 23.7 |
| 5.0 | 7.48 | 5.24 | 6.55 | -1.50 | 2.62 | 4.53 | 2.87 | -1.04 | 2.613 | 0.640 | 32.42 | 22.5 |
| 5.1 | 7.40 | 4.96 | 7.03 | -1.14 | 3.82 | 5.70 | 3.77 | -1.65 | 2.674 | 0.829 | 42.86 | 24.9 |
| 5.2 | 7.17 | 3.11 | 6.56 | -0.67 | 3.62 | 5.79 | 4.55 | -1.17 | 2.540 | 0.916 | 48.28 | 25.1 |
| 5.3 | 7.79 | 3.91 | 6.09 | -1.06 | 3.74 | 4.76 | 4.18 | -1.05 | 2.570 | 0.822 | 44.16 | 23.7 |
| 5.4 | 8.02 | 3.23 | 6.70 | -1.02 | 4.91 | 5.49 | 4.34 | -1.40 | 2.620 | 0.937 | 51.31 | 25.7 |
| 5.5 | 6.62 | 1.60 | 6.08 | -0.50 | 5.09 | 4.38 | 4.87 | -1.50 | 2.399 | 0.996 | 55.51 | 24.6 |
| 5.6 | 7.56 | 2.56 | 6.21 | -0.83 | 4.21 | 3.19 | 4.85 | -0.87 | 2.474 | 0.825 | 46.81 | 22.3 |
| 5.7 | 7.94 | 2.79 | 5.98 | -0.93 | 5.48 | 3.43 | 5.39 | -1.44 | 2.539 | 0.939 | 54.24 | 23.8 |
| 5.8 | 8.12 | 3.10 | 5.61 | -0.78 | 6.31 | 2.87 | 5.67 | -1.47 | 2.558 | 0.967 | 56.87 | 23.8 |
| 5.9 | 7.00 | 3.25 | 4.90 | -0.34 | 7.06 | 3.47 | 5.40 | -1.46 | 2.488 | 1.067 | 63.83 | 24.5 |
| 6.0 | 7.05 | 3.40 | 5.90 | -0.96 | 7.91 | 3.50 | 5.83 | -1.73 | 2.585 | 1.111 | 67.58 | 25.6 |
| 6.1 | 5.79 | 3.37 | 4.65 | -0.29 | 9.09 | 3.66 | 7.11 | -2.09 | 2.517 | 1.316 | 81.34 | 27.4 |
| 6.2 | 4.48 | 2.88 | 3.98 | 0.01 | 8.56 | 3.62 | 5.98 | -1.64 | 2.337 | 1.295 | 81.41 | 26.0 |
| 6.3 | 3.23 | 2.82 | 3.44 | 0.01 | 8.51 | 3.35 | 6.16 | -1.97 | 2.231 | 1.346 | 85.95 | 25.9 |
| 6.4 | 2.95 | 3.21 | 3.50 | 0.53 | 7.78 | 3.16 | 6.03 | -1.91 | 2.205 | 1.283 | 83.21 | 25.2 |
| 6.5 | 2.81 | 3.26 | 3.10 | 0.30 | 7.00 | 3.55 | 5.48 | -1.22 | 2.146 | 1.245 | 82.02 | 24.6 |
| 6.6 | 3.35 | 3.12 | 3.49 | 0.20 | 7.32 | 3.76 | 6.13 | -1.49 | 2.230 | 1.286 | 86.01 | 25.6 |
| 6.7 | 2.74 | 3.03 | 2.76 | 0.61 | 7.94 | 3.89 | 6.14 | -1.36 | 2.177 | 1.377 | 93.48 | 26.8 |
| 6.8 | 1.42 | 2.16 | 2.54 | 0.07 | 7.53 | 3.78 | 6.05 | -1.33 | 2.022 | 1.431 | 98.65 | 26.9 |
| 6.9 | 1.36 | 2.48 | 2.22 | 0.20 | 7.38 | 3.43 | 6.65 | -1.98 | 2.023 | 1.439 | 100.61 | 26.6 |
| 7.0 | 0.85 | 2.45 | 1.00 | 0.85 | 7.05 | 3.40 | 5.92 | -1.98 | 1.881 | 1.451 | 102.91 | 26.6 |
| 7.1 | 0.58 | 2.24 | 1.02 | 1.41 | 7.16 | 3.21 | 5.38 | -1.78 | 1.829 | 1.436 | 103.35 | 26.3 |
| 7.2 | 0.00 | 2.76 | 1.06 | 1.61 | 6.54 | 3.00 | 4.62 | -1.21 | 1.755 | 1.344 | 98.08 | 25.6 |
| 7.3 | -0.85 | 2.72 | 1.03 | 1.54 | 6.24 | 3.12 | 4.64 | -0.71 | 1.693 | 1.378 | 101.95 | 26.9 |
| 7.4 | -0.88 | 2.81 | 0.97 | 1.14 | 4.92 | 3.78 | 4.49 | -0.39 | 1.653 | 1.329 | 99.71 | 26.9 |
| 7.5 | -0.64 | 2.31 | 0.99 | 0.90 | 4.52 | 3.68 | 4.31 | -0.51 | 1.604 | 1.299 | 98.76 | 25.5 |
| 7.6 | -0.38 | 2.04 | 0.99 | 0.92 | 4.21 | 3.61 | 4.08 | -0.44 | 1.572 | 1.262 | 97.18 | 24.5 |
| 7.7 | -0.22 | 2.03 | 0.86 | 0.83 | 3.82 | 3.31 | 3.89 | -0.45 | 1.528 | 1.202 | 93.82 | 23.1 |
| 7.8 | 0.09 | 2.09 | 1.03 | 0.89 | 3.39 | 3.05 | 3.33 | -0.55 | 1.499 | 1.086 | 85.84 | 20.6 |
| 7.9 | 0.56 | 2.07 | 1.48 | 0.97 | 3.42 | 3.36 | 3.39 | -0.36 | 1.585 | 1.070 | 85.64 | 20.3 |
| 8.0 | 0.72 | 1.89 | 1.51 | 0.90 | 3.61 | 3.02 | 3.53 | -0.29 | 1.586 | 1.068 | 86.63 | 19.9 |
| 8.1 | 0.95 | 2.31 | 1.67 | 0.72 | 3.60 | 2.75 | 3.57 | -0.08 | 1.633 | 1.012 | 83.08 | 18.8 |
| 8.2 | 0.85 | 2.47 | 1.50 | 0.53 | 4.44 | 2.93 | 3.79 | -0.35 | 1.682 | 1.106 | 91.93 | 20.6 |
| 8.3 | 0.34 | 2.52 | 1.64 | 0.52 | 3.67 | 3.41 | 3.50 | -0.25 | 1.633 | 1.079 | 90.79 | 20.5 |
| 8.4 | 0.37 | 1.78 | 1.20 | 0.46 | 4.04 | 3.17 | 3.72 | -0.55 | 1.569 | 1.161 | 98.83 | 21.3 |
| 8.5 | -0.26 | 1.91 | 1.32 | 0.73 | 3.71 | 3.12 | 3.44 | -0.36 | 1.509 | 1.135 | 97.74 | 21.7 |
| 8.6 | -0.24 | 1.87 | 1.33 | 0.74 | 3.53 | 3.11 | 3.60 | -0.56 | 1.507 | 1.134 | 98.81 | 21.5 |
| 8.7 | -0.02 | 2.02 | 1.33 | 0.83 | 2.92 | 3.02 | 3.53 | -0.24 | 1.492 | 1.057 | 93.23 | 20.3 |
| 8.8 | 0.29 | 2.09 | 1.55 | 0.86 | 3.00 | 2.87 | 3.46 | -0.31 | 1.531 | 1.016 | 90.65 | 19.2 |
| 8.9 | -0.29 | 2.12 | 0.89 | 0.74 | 3.00 | 3.07 | 3.71 | -0.25 | 1.464 | 1.112 | 100.32 | 21.7 |
| 9.0 | 0.06 | 2.06 | 0.99 | 0.82 | 2.48 | 3.13 | 3.49 | -0.25 | 1.457 | 1.042 | 95.01 | 19.8 |
| 9.1 | 0.51 | 2.32 | 1.24 | 0.81 | 2.53 | 3.33 | 3.39 | -0.22 | 1.538 | 1.003 | 92.52 | 18.7 |
| 9.2 | 0.40 | 1.70 | 0.98 | 0.86 | 2.80 | 3.58 | 3.67 | -0.22 | 1.505 | 1.113 | 103.82 | 20.9 |
| 9.3 | 0.23 | 1.69 | 0.79 | 0.88 | 2.78 | 3.00 | 3.47 | 0.04 | 1.434 | 1.075 | 101.36 | 20.5 |
| 9.4 | 0.09 | 1.88 | 0.64 | 0.85 | 2.35 | 2.97 | 3.26 | 0.05 | 1.389 | 1.029 | 98.02 | 20.0 |
| 9.5 | 0.31 | 2.02 | 0.78 | 0.83 | 2.17 | 3.27 | 3.31 | 0.06 | 1.437 | 1.014 | 97.63 | 19.3 |
| 9.6 | 0.46 | 1.91 | 0.69 | 0.88 | 2.12 | 3.38 | 3.13 | 0.07 | 1.427 | 1.008 | 98.10 | 19.1 |
| 9.7 | 0.60 | 1.67 | 0.84 | 0.85 | 2.20 | 3.67 | 3.35 | 0.31 | 1.463 | 1.050 | 103.27 | 19.7 |
| 9.8 | 0.66 | 1.60 | 0.46 | 0.68 | 2.10 | 3.52 | 3.10 | 0.41 | 1.406 | 1.034 | 102.74 | 19.1 |
| 9.9 | 0.90 | 1.23 | 0.59 | 0.50 | 2.08 | 3.35 | 2.92 | 0.42 | 1.385 | 1.006 | 100.90 | 17.6 |
| 10.0 | 1.17 | 1.36 | 0.88 | 0.48 | 2.36 | 2.97 | 2.89 | 0.34 | 1.432 | 0.957 | 96.96 | 16.4 |
| 10.1 | 0.92 | 1.52 | 0.68 | 0.44 | 2.54 | 3.07 | 3.06 | 0.24 | 1.433 | 1.008 | 103.16 | 17.8 |
| 10.2 | 0.73 | 1.51 | 0.47 | 0.49 | 2.37 | 3.38 | 2.96 | 0.36 | 1.404 | 1.033 | 106.84 | 18.7 |
| 10.3 | 1.08 | 1.48 | 0.72 | 0.32 | 2.34 | 3.11 | 2.52 | 0.34 | 1.408 | 0.944 | 98.51 | 16.1 |
| 10.4 | 0.88 | 1.46 | 0.90 | 0.38 | 2.60 | 3.44 | 2.67 | 0.27 | 1.446 | 1.004 | 105.88 | 17.6 |
| 10.5 | 0.84 | 1.02 | 0.86 | 0.36 | 2.41 | 3.56 | 3.00 | 0.25 | 1.420 | 1.053 | 112.07 | 18.5 |
| 10.6 | 0.90 | 1.48 | 0.53 | 0.29 | 2.45 | 3.18 | 2.97 | 0.33 | 1.413 | 1.015 | 109.03 | 17.8 |
| 10.7 | 0.76 | 1.13 | 0.34 | 0.20 | 2.55 | 3.15 | 2.56 | 0.28 | 1.342 | 1.027 | 111.42 | 18.3 |
| 10.8 | 0.58 | 1.23 | 0.63 | 0.22 | 2.41 | 3.79 | 2.57 | 0.28 | 1.388 | 1.053 | 115.30 | 18.7 |
| 10.9 | 0.71 | 0.83 | 0.58 | 0.15 | 2.47 | 3.83 | 2.68 | 0.32 | 1.376 | 1.088 | 120.19 | 19.3 |
| 11.0 | 0.65 | 0.40 | 0.46 | 0.22 | 2.39 | 3.53 | 2.51 | 0.23 | 1.296 | 1.084 | 120.91 | 19.5 |
| 11.1 | 0.87 | 0.42 | 0.76 | 0.21 | 2.41 | 3.65 | 2.65 | 0.18 | 1.354 | 1.072 | 120.58 | 18.9 |
| 11.2 | 0.70 | -0.10 | 0.53 | 0.31 | 2.46 | 3.17 | 2.63 | 0.26 | 1.255 | 1.095 | 124.35 | 20.3 |
| 11.3 | 0.42 | 0.08 | 0.34 | 0.13 | 2.66 | 2.77 | 2.74 | 0.39 | 1.229 | 1.109 | 127.04 | 20.8 |
| 11.4 | 0.40 | 0.38 | 0.45 | 0.06 | 2.36 | 2.83 | 2.52 | 0.35 | 1.227 | 1.047 | 120.94 | 18.9 |
| 11.5 | 0.33 | 0.01 | 0.12 | -0.13 | 2.35 | 2.65 | 2.45 | 0.31 | 1.149 | 1.080 | 125.88 | 20.4 |
| 11.6 | 0.46 | 0.21 | 0.15 | -0.03 | 2.05 | 2.68 | 2.14 | 0.13 | 1.135 | 1.008 | 118.56 | 18.5 |
| 11.7 | 0.67 | 0.22 | 0.57 | -0.01 | 2.24 | 2.66 | 2.12 | 0.15 | 1.199 | 0.976 | 115.70 | 17.1 |
| 11.8 | 0.33 | 0.12 | 0.47 | -0.14 | 2.24 | 2.78 | 2.42 | 0.09 | 1.184 | 1.046 | 125.13 | 19.2 |
| 11.9 | 0.29 | 0.00 | 0.20 | -0.15 | 2.11 | 2.56 | 2.27 | -0.03 | 1.114 | 1.039 | 125.27 | 19.7 |
| 12.0 | 0.42 | 0.04 | 0.37 | -0.03 | 2.01 | 2.64 | 2.19 | -0.10 | 1.134 | 1.005 | 122.25 | 18.4 |
| 12.1 | 0.57 | -0.05 | 0.46 | 0.00 | 2.12 | 2.57 | 2.32 | -0.16 | 1.159 | 1.008 | 123.59 | 18.4 |
| 12.2 | 0.60 | -0.36 | 0.40 | 0.03 | 2.12 | 2.32 | 2.24 | -0.21 | 1.107 | 1.005 | 124.33 | 19.1 |
| 12.3 | 0.45 | -0.25 | 0.40 | 0.17 | 2.20 | 2.13 | 2.22 | -0.17 | 1.094 | 0.997 | 124.31 | 19.0 |
| 12.4 | 0.44 | -0.24 | 0.24 | 0.26 | 2.08 | 1.88 | 2.29 | -0.12 | 1.057 | 0.986 | 123.86 | 19.3 |
| 12.5 | 0.45 | -0.24 | 0.19 | 0.24 | 2.09 | 1.78 | 2.05 | -0.02 | 1.028 | 0.959 | 121.49 | 19.0 |
| 12.6 | 0.38 | -0.02 | 0.29 | 0.11 | 2.22 | 1.76 | 2.05 | -0.01 | 1.057 | 0.950 | 121.35 | 17.9 |
| 12.7 | 0.30 | -0.06 | 0.26 | 0.13 | 2.25 | 1.78 | 2.15 | -0.12 | 1.056 | 0.974 | 125.38 | 18.7 |
| 12.8 | 0.17 | -0.06 | 0.22 | 0.24 | 2.21 | 1.61 | 2.02 | -0.19 | 1.015 | 0.960 | 124.59 | 18.8 |
| 12.9 | 0.09 | 0.10 | 0.21 | 0.30 | 2.08 | 1.50 | 1.98 | -0.06 | 0.998 | 0.929 | 121.45 | 18.0 |
| 13.0 | -0.25 | 0.11 | 0.01 | 0.25 | 2.15 | 1.45 | 2.03 | -0.04 | 0.957 | 0.980 | 129.08 | 20.0 |
| 13.1 | -0.16 | 0.08 | 0.07 | 0.30 | 1.83 | 1.44 | 1.88 | -0.05 | 0.927 | 0.928 | 123.17 | 19.1 |
| 13.2 | -0.28 | 0.21 | -0.01 | 0.33 | 1.68 | 1.31 | 1.77 | 0.01 | 0.884 | 0.898 | 120.11 | 19.1 |
| 13.3 | -0.25 | 0.21 | -0.02 | 0.30 | 1.41 | 1.38 | 1.55 | 0.01 | 0.845 | 0.857 | 115.59 | 18.9 |
| 13.4 | -0.12 | 0.18 | 0.08 | 0.37 | 1.32 | 1.32 | 1.59 | 0.01 | 0.852 | 0.825 | 112.11 | 17.7 |
| 13.5 | 0.06 | 0.33 | 0.16 | 0.33 | 1.30 | 1.18 | 1.57 | 0.08 | 0.879 | 0.768 | 105.07 | 15.3 |
| 13.6 | 0.05 | 0.38 | 0.13 | 0.34 | 1.24 | 1.17 | 1.44 | 0.16 | 0.861 | 0.743 | 102.39 | 15.3 |
| 13.7 | 0.14 | 0.44 | 0.18 | 0.27 | 1.21 | 1.21 | 1.47 | 0.14 | 0.887 | 0.730 | 101.43 | 14.1 |
| 13.8 | 0.19 | 0.42 | 0.24 | 0.30 | 1.11 | 1.11 | 1.33 | 0.17 | 0.865 | 0.683 | 95.54 | 13.3 |
| 13.9 | 0.20 | 0.56 | 0.15 | 0.22 | 1.15 | 1.15 | 1.36 | 0.19 | 0.884 | 0.690 | 97.20 | 13.0 |
| 14.0 | 0.27 | 0.54 | 0.31 | 0.25 | 0.97 | 1.11 | 1.20 | 0.17 | 0.874 | 0.626 | 88.78 | 11.4 |
| 14.5 | 0.55 | 0.71 | 0.47 | 0.13 | 1.01 | 1.12 | 1.11 | 0.12 | 0.949 | 0.569 | 83.63 | 8.1 |
| 15.0 | 0.87 | 1.02 | 0.87 | 0.11 | 0.93 | 1.07 | 1.15 | 0.13 | 1.075 | 0.488 | 74.17 | 5.4 |
| 15.5 | 1.08 | 1.18 | 0.77 | 0.20 | 1.08 | 1.88 | 1.26 | 0.24 | 1.173 | 0.601 | 94.42 | 7.8 |
| 16.0 | 1.09 | 0.77 | 0.74 | 0.10 | 1.38 | 1.35 | 1.40 | 0.38 | 1.116 | 0.617 | 100.11 | 8.1 |
| 16.5 | 1.08 | 0.50 | 0.92 | 0.04 | 1.45 | 1.46 | 1.29 | 0.35 | 1.109 | 0.632 | 105.68 | 8.8 |
| 17.0 | 0.67 | 0.94 | 0.71 | -0.07 | 1.18 | 1.17 | 1.07 | 0.08 | 1.038 | 0.549 | 94.67 | 6.9 |
| 17.5 | 0.87 | 0.83 | 0.71 | -0.25 | 1.13 | 1.35 | 1.05 | 0.02 | 1.055 | 0.558 | 98.93 | 7.3 |
| 18.0 | 1.05 | 0.64 | 1.31 | 0.13 | 1.25 | 1.67 | 1.25 | 0.09 | 1.165 | 0.597 | 108.91 | 8.0 |
| 18.5 | 0.78 | 0.53 | 0.93 | -0.06 | 1.22 | 1.37 | 1.45 | -0.12 | 1.068 | 0.630 | 118.19 | 8.8 |
| 19.0 | 0.84 | 0.82 | 0.64 | 0.02 | 1.41 | 1.11 | 1.48 | 0.09 | 1.073 | 0.622 | 119.72 | 8.4 |
| 19.5 | 0.86 | 0.91 | 0.73 | -0.03 | 1.42 | 1.22 | 1.42 | -0.19 | 1.100 | 0.614 | 121.43 | 8.1 |
| 20.0 | 0.84 | 0.97 | 0.65 | 0.09 | 1.37 | 1.32 | 1.61 | -0.07 | 1.112 | 0.645 | 130.79 | 8.9 |
| 20.5 | 0.85 | 1.11 | 0.74 | 0.21 | 1.38 | 1.47 | 1.41 | 0.12 | 1.136 | 0.625 | 129.94 | 8.6 |
| 21.0 | 0.73 | 0.99 | 0.59 | -0.12 | 1.69 | 1.70 | 1.66 | 0.02 | 1.145 | 0.736 | 156.67 | 11.1 |
| 21.5 | 0.29 | 0.59 | 0.24 | -0.06 | 1.71 | 1.80 | 1.56 | 0.08 | 1.026 | 0.823 | 179.27 | 14.3 |
| 22.0 | 0.32 | 0.38 | 0.32 | 0.14 | 1.45 | 1.47 | 1.50 | -0.01 | 0.962 | 0.766 | 170.81 | 13.4 |
| 22.5 | 0.36 | 0.38 | 0.31 | 0.04 | 1.34 | 1.53 | 1.11 | -0.02 | 0.928 | 0.715 | 162.99 | 12.2 |
| 23.0 | 0.40 | 0.40 | 0.34 | -0.01 | 1.24 | 1.54 | 1.22 | -0.08 | 0.940 | 0.710 | 165.58 | 11.9 |
| 23.5 | 0.12 | 0.05 | 0.18 | 0.01 | 1.36 | 1.31 | 1.20 | 0.12 | 0.839 | 0.768 | 183.00 | 15.5 |
| 24.0 | 0.10 | 0.15 | 0.15 | -0.03 | 1.16 | 1.24 | 1.02 | -0.03 | 0.801 | 0.712 | 173.28 | 14.6 |
| 24.5 | 0.21 | 0.32 | 0.32 | 0.05 | 0.99 | 1.06 | 0.96 | 0.04 | 0.814 | 0.616 | 153.07 | 11.4 |

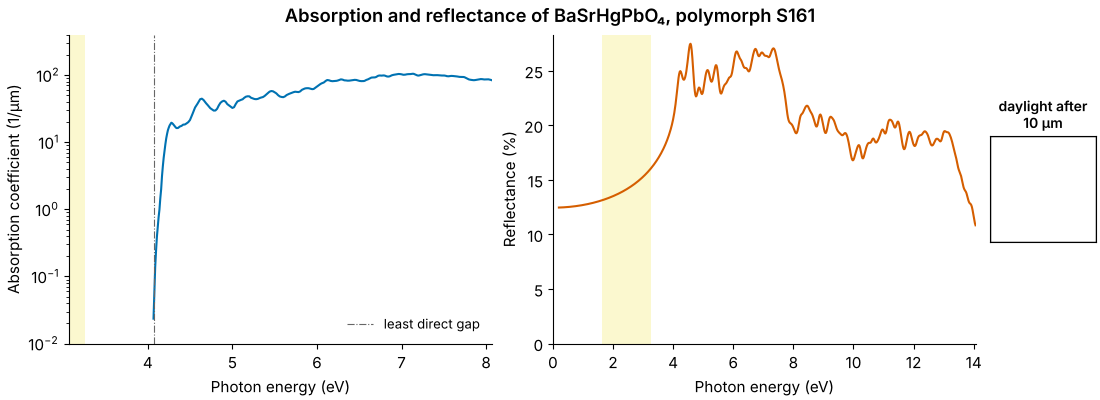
The absorption coefficient of the mean permittivity (left), and the reflectance face on as a mean over polarisations, smoothed by 0.05 eV (middle), moved up by 0.76 eV to HSE06's gap. Yellow marks the visible range. The square is the colour of daylight after 10 µm of the crystal, with no loss to reflection.

Daylight that has passed 10 µm of the crystal has the CIELAB coordinates L* 100, a* 0, b* 0, which is colourless. With no shift it has L* 100, a* 0, b* 0, which is colourless. Daylight and the eye are the CIE's standards, D65 and the observer of 1931. Excitons, which are left out, absorb below the gap, and so could colour it.

These are the most prominent peaks of the mean ε₂ between bands below 14 eV, after smoothing by 0.1 eV. The shares are those of the transitions within 0.25 eV of each, by the shells on which they start and end.

| Energy (eV) | ε₂ | Largest shares |
| --- | --- | --- |
| 6.16 | 6.15 | O p → O p 26% and O p → Pb p 14% |

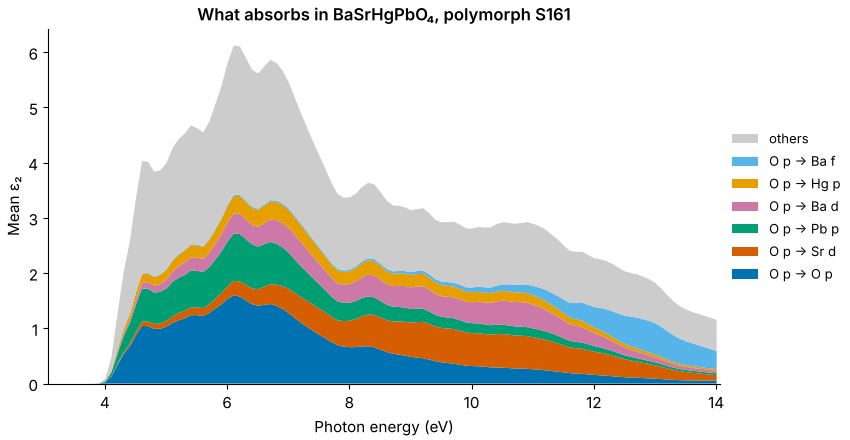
The mean ε₂, moved up by 0.76 eV to HSE06's gap, smoothed by 0.1 eV and split by the shells on which its transitions start and end. The shares are those at the coarser mesh's points, by the states' weights in the atoms' spheres.

#### Energy loss and films

A fast electron loses energy in proportion to −Im(1/ε), which peaks at a plasmon, where ε₁ passes through zero. A peak at which ε₁ stays far from zero comes from transitions between bands, and the main plasmon can lie above the range shown. Local fields, which are left out, move such peaks, and transitions above 30 eV count here only by their static part. The curve is highest near the end of its range, and isn't reliable there, since local fields can damp such a rise strongly and the calculated bands are running out.

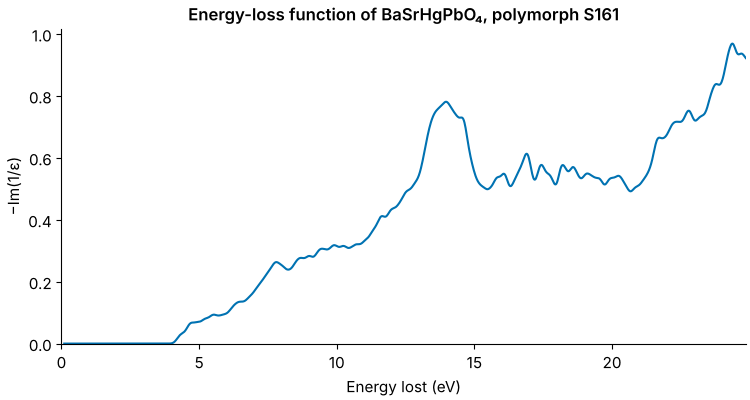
The loss function of the mean permittivity, as fast electrons would see it at small angles, moved up by 0.76 eV to HSE06's gap, smoothed by 0.1 eV.

| Peak (eV) | −Im(1/ε) | ε₁ there | ε₂ there |
| --- | --- | --- | --- |
| 13.98 | 0.78 | 0.33 | 1.12 |
| 16.90 | 0.61 | 0.61 | 1.18 |

A free-standing film of thickness d passes the share |(1 − r²) e^(iδ) / (1 − r² e^(2iδ))|² of the light, with r = (√ε − 1)/(√ε + 1) and δ = 2π √ε d/λ. The table gives it in %, for the mean permittivity.

| Wavelength (nm) | 50 nm | 200 nm | 1000 nm |
| --- | --- | --- | --- |
| 193 | 1.1 | 0.0 | 0.0 |
| 248 | 13.5 | 0.1 | 0.0 |
| 355 | 58.4 | 61.4 | 50.5 |
| 405 | 54.7 | 67.4 | 59.8 |
| 486 | 56.6 | 82.6 | 88.8 |
| 589 | 61.9 | 57.8 | 61.4 |
| 656 | 65.5 | 66.8 | 59.5 |
| 1064 | 81.3 | 80.5 | 99.6 |
| 1550 | 89.8 | 60.6 | 71.1 |
| 2500 | 95.7 | 66.9 | 67.9 |

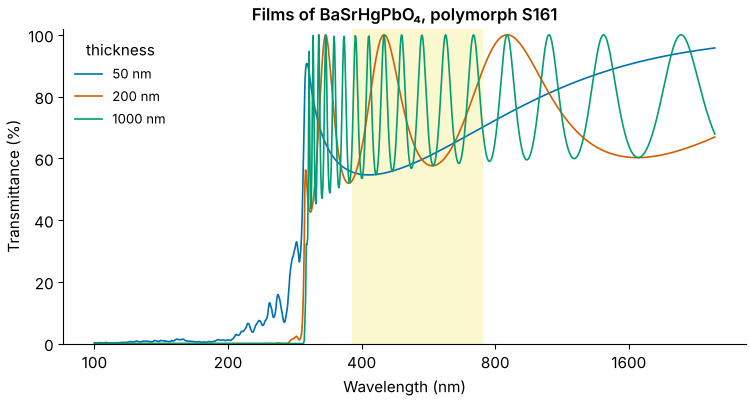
The transmittance of free-standing films of fine grains, with their interference fringes, moved up by 0.76 eV to HSE06's gap. Yellow marks the visible range.

#### Refractive index

Under the gap the principal indices are the roots of the tensor's eigenvalues, and the birefringence is the greatest less the least. The lattice's part, which lowers the index in the infrared, is left out.

| Wavelength (nm) | Least | Middle | Greatest | Mean | Birefringence |
| --- | --- | --- | --- | --- | --- |
| 355 | 2.295 | 2.393 | 2.509 | 2.399 | 0.213 |
| 405 | 2.205 | 2.275 | 2.407 | 2.296 | 0.202 |
| 486 | 2.137 | 2.190 | 2.326 | 2.218 | 0.189 |
| 589 | 2.096 | 2.141 | 2.277 | 2.171 | 0.181 |
| 656 | 2.081 | 2.123 | 2.258 | 2.154 | 0.177 |
| 1064 | 2.045 | 2.081 | 2.214 | 2.113 | 0.169 |
| 1550 | 2.034 | 2.069 | 2.201 | 2.101 | 0.166 |
| 2500 | 2.029 | 2.062 | 2.194 | 2.095 | 0.165 |
| 5000 | 2.026 | 2.059 | 2.191 | 2.092 | 0.164 |

The Abbe number is (n₅₈₉ − 1)/(n₄₈₆ − n₆₅₆) = 1.1713/0.06356 = 18. Infrared phonons and excitons, which are missing, would both lower it.

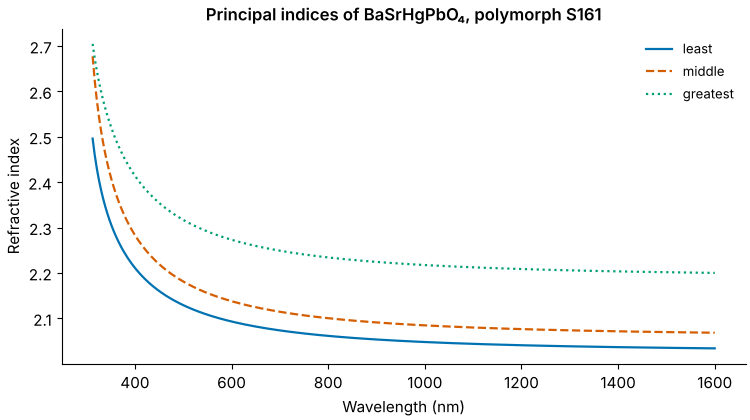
The three principal refractive indices where the crystal doesn't absorb by direct transitions, moved up by 0.76 eV to HSE06's gap. The lattice's part is left out.

Up to 3.05 eV the mean permittivity fits Sellmeier's form n² = 2.3965 + 1.9816 λ²/(λ² − 0.05108), with λ in µm, and misses by 5.8e-04 as a root mean square. From it come the group index, n − λ dn/dλ, and the dispersion of the group velocity, λ³/(2πc²) d²n/dλ². The lattice's part, which turns the dispersion negative in the infrared, is left out.

| Wavelength (nm) | Index | Group index | Dispersion (fs²/mm) |
| --- | --- | --- | --- |
| 486 | 2.219 | 2.534 | 1072 |
| 589 | 2.173 | 2.357 | 694 |
| 656 | 2.155 | 2.296 | 567 |
| 1064 | 2.115 | 2.161 | 277 |
| 1550 | 2.103 | 2.124 | 177 |
| 2500 | 2.096 | 2.104 | 105 |

#### Excitons

The gap is indirect, so this is the exciton between the two band edges, and not the one that light makes directly. The band structure's run gave the edges' curvatures along x, y and z, as inverse masses in units of the free electron's: 0.556, 0.399, 0.325 for holes and 0.756, 0.630, 1.249 for electrons. Their means are 0.427 and 0.878, so the reduced mass is μ = 1/(0.427 + 0.878) = 0.766. With the electronic permittivity ε = 4.38, the hydrogen model binds an exciton by 13.606 eV × μ/ε² = 544 meV, at a radius of 0.529 Å × ε/μ = 3.0 Å. That radius is under 8 Å, the least at which the model is trusted here, so the number only says that the exciton is tightly bound.

#### Error bars

Each value was found again from the coarser mesh's spectrum, and with the gap raised by its own error bar. Its error bar is the root of the sum of the two changes' squares. That covers the sampling of the Brillouin zone alone. The last column has each value with r²SCAN+rVV10's own gap, and so shows how much it hangs on the functional. Neither covers excitons, local fields or the lattice's motion.

|  | Finer mesh | Coarser mesh | Gap raised by its error bar | ± | With no shift |
| --- | --- | --- | --- | --- | --- |
| Mean electronic permittivity after the shift | 4.377 | 4.369 | 4.376 | 0.009 | 4.755 |
| Least principal permittivity | 4.102 | 4.100 | 4.101 | 0.002 | 4.433 |
| Greatest principal permittivity | 4.794 | 4.793 | 4.792 | 0.001 | 5.228 |
| Mean index at 589 nm | 2.1713 | 2.1684 | 2.1709 | 0.0029 | 2.3041 |
| Birefringence at 589 nm without local fields | 0.1807 | 0.1811 | 0.1806 | 0.0003 | 0.2039 |
| Abbe number | 18.4 | 18.6 | 18.5 | 0.2 | 11.7 |
| Energy at which absorption first reaches 1 per µm (eV) | 4.138 | 4.144 | 4.141 | 0.006 | 3.385 |
| Absorption 0.5 eV above the least direct gap (1/µm) | 34.20 | 26.40 | 34.13 | 7.81 | 28.30 |
| Absorption 1 eV above the least direct gap (1/µm) | 40.92 | 40.99 | 40.84 | 0.11 | 34.51 |
| Reflectance at 589 nm (%) | 13.64 | 13.60 | 13.63 | 0.04 | 15.57 |

The error bar of HSE06's gaps is the 0.0026 eV between its two meshes, and covers the mesh alone.

#### Limits

The least gap is 0.20 eV under the least direct one, and absorption between the two, which needs a phonon, is left out.

HSE06's own direct gap is as low as 4.02 eV at its few points, so the single shift's 4.07 eV is too high.

The shift rests on HSE06. Another hybrid can give another gap, which the error bars don't cover.

The exciton's radius is too small for the hydrogen model, so its binding is only a rough size.

Local fields differ between the axes, so they can change the birefringence by far more than its error bar here. A self-consistent response to a field includes them, and this spectrum doesn't.

```

mean index at 589 nm: 2.207, not 2.171 (2% more)
local fields are still left out, and the other values, tables and pictures keep the first bands
wall time: 285 s on 16 CPU cores (AMD EPYC)
```

Further known sources of error: the limited number of empty bands.

## Carrier masses of BaSrHgPbO4 (S161)

The bands are VASP's, in r²SCAN, with a Hubbard U where the polymorph has one.

The values are those of state S161, which stands for the polymorph.

### The bands

The cell, in Å, is the one relaxed in r²SCAN+rVV10, with 16 atoms. Tensors below are in its Cartesian frame, directions in square brackets are the nearest short multiples of its vectors, within 8°, and k-points are fractions of its reciprocal vectors.

```
    0.0000    -5.4009     0.0000
   -7.4082     0.0000    -0.0044
    2.2916     0.0000    -7.4699
```

The density was found in r²SCAN with spin–orbit coupling, in VASP, with plane waves to 500 eV on a 5×4×4 mesh. rVV10, which serves the forces, is left out.

VASP printed these iterations, with the energy, its change and the residuals:

```
       N       E                     dE             d eps       ncg     rms          rms(c)
DAV:   1    -0.393958943041E+03   -0.39396E+03   -0.43452E+00 29128   0.168E+01    0.165E+01
DAV:   2    -0.393816867564E+03    0.14208E+00   -0.65504E-01 32896   0.747E+00    0.126E+01
DAV:   3    -0.393847096668E+03   -0.30229E-01   -0.18948E+00 34152   0.878E+00    0.309E+00
DAV:   4    -0.393780148871E+03    0.66948E-01   -0.25841E-01 32128   0.367E+00    0.278E+00
DAV:   5    -0.393733067674E+03    0.47081E-01   -0.10349E-01 36608   0.236E+00    0.119E+00
DAV:   6    -0.393721052138E+03    0.12016E-01   -0.91980E-02 35680   0.180E+00    0.443E-01
DAV:   7    -0.393721500741E+03   -0.44860E-03   -0.69568E-03 31200   0.604E-01    0.480E-01
DAV:   8    -0.393721553433E+03   -0.52692E-04   -0.10087E-03 29216   0.194E-01    0.360E-01
DAV:   9    -0.393721140094E+03    0.41334E-03   -0.18573E-03 25120   0.353E-01    0.924E-02
DAV:  10    -0.393721171326E+03   -0.31232E-04   -0.40646E-04 27248   0.117E-01    0.920E-02
DAV:  11    -0.393721171913E+03   -0.58753E-06   -0.25491E-05 13632   0.659E-02
   1 F= -.39372117E+03 E0= -.39372117E+03  d E =-.270979E-37  mag=    -0.0000     0.0000     0.0000
```

Transport needs the bands' slopes within a few kT of each edge, which a uniform mesh smooths over where a valley is narrow. So the levels were found on an 8×6×6 mesh, and its spacing was then halved at some of the places where a band bends sharply near an edge, the sharpest first. That gave 328 distinct k-points, 100 of them on the uniform mesh. 20 valence and 8 conduction bands come within 1.2 eV of the edges, and BoltzTraP2 fitted each by a Fourier series that reaches 83 Å in real space. The density, the levels and the fit took 22324 s on 16 CPUs (Intel Xeon @ 2.80GHz).

These are the levels in eV that VASP returned at the 160 k-points that come nearest to either edge, with the nearest first. V1 is the highest valence level and C1 the lowest conduction level.

| k | V3 | V2 | V1 | C1 | C2 | C3 |
| --- | --- | --- | --- | --- | --- | --- |
| (0, 0.083, 0.5) | 2.7826 | 3.0858 | 3.0902 | 6.3873 | 6.4214 | 6.9776 |
| (0.438, 0.5, 0.5) | 3.2657 | 3.2925 | 3.3138 | 6.8293 | 6.8464 | 6.9886 |
| (0.438, 0.5, 0.417) | 3.2619 | 3.2885 | 3.3095 | 6.8118 | 6.8340 | 6.9735 |
| (0, 0, 0.5) | 2.7714 | 3.0803 | 3.0803 | 6.3951 | 6.3951 | 6.9980 |
| (0.062, 0.083, 0.5) | 2.8009 | 3.0721 | 3.0945 | 6.3973 | 6.4332 | 6.9861 |
| (0.438, 0.417, 0.5) | 3.2501 | 3.2828 | 3.3017 | 6.7904 | 6.8519 | 6.9693 |
| (0, 0.167, 0.5) | 2.8076 | 3.1073 | 3.1154 | 6.4013 | 6.4619 | 6.9652 |
| (0, 0.083, −0.417) | 2.7968 | 3.0950 | 3.1017 | 6.4024 | 6.4290 | 6.9599 |
| (0.5, 0.5, 0.5) | 3.2767 | 3.2994 | 3.2994 | 6.9217 | 6.9217 | 6.9360 |
| (0.438, 0.417, −0.417) | 3.2468 | 3.2810 | 3.2994 | 6.7920 | 6.8362 | 6.9607 |
| (0.375, 0.5, 0.5) | 3.2248 | 3.2807 | 3.2987 | 6.7374 | 6.7609 | 6.9946 |
| (0.062, 0, 0.5) | 2.7884 | 3.0644 | 3.0872 | 6.4043 | 6.4083 | 7.0057 |
| (0.438, 0.5, 0.333) | 3.2506 | 3.2761 | 3.2966 | 6.7607 | 6.7889 | 6.9268 |
| (0.438, 0.417, 0.417) | 3.2469 | 3.2774 | 3.2963 | 6.7676 | 6.8355 | 6.9532 |
| (0.5, 0.5, 0.417) | 3.2728 | 3.2955 | 3.2955 | 6.8977 | 6.8977 | 6.9236 |
| (0, 0.167, −0.417) | 2.8157 | 3.1226 | 3.1318 | 6.4077 | 6.4565 | 6.9339 |
| (0, 0, 0.417) | 2.7924 | 3.0828 | 3.0856 | 6.4096 | 6.4232 | 6.9951 |
| (0.062, 0.167, 0.5) | 2.8316 | 3.0959 | 3.1170 | 6.4101 | 6.4736 | 6.9727 |
| (0, 0.083, 0.417) | 2.7997 | 3.0847 | 3.0866 | 6.4109 | 6.4584 | 7.0114 |
| (0.062, 0.083, −0.417) | 2.8035 | 3.0820 | 3.1034 | 6.4127 | 6.4413 | 6.9686 |
| (0.438, 0.417, −0.333) | 3.2368 | 3.2713 | 3.2889 | 6.7510 | 6.7833 | 6.9153 |
| (0.5, 0.417, 0.5) | 3.2640 | 3.2866 | 3.2866 | 6.8927 | 6.8927 | 6.9279 |
| (0.062, 0.167, −0.417) | 2.8301 | 3.1109 | 3.1311 | 6.4172 | 6.4692 | 6.9403 |
| (0.5, 0.417, −0.417) | 3.2614 | 3.2842 | 3.2842 | 6.8805 | 6.8805 | 6.9155 |
| (0.5, 0.5, 0.333) | 3.2613 | 3.2837 | 3.2837 | 6.8384 | 6.8384 | 6.8748 |
| (0.438, 0.417, 0.333) | 3.2375 | 3.2653 | 3.2834 | 6.7270 | 6.7905 | 6.9110 |
| (0.5, 0.417, 0.417) | 3.2600 | 3.2820 | 3.2820 | 6.8680 | 6.8680 | 6.9114 |
| (0.062, 0, 0.417) | 2.7976 | 3.0686 | 3.0903 | 6.4204 | 6.4347 | 7.0045 |
| (0.062, 0.083, 0.417) | 2.8091 | 3.0710 | 3.0923 | 6.4208 | 6.4700 | 7.0195 |
| (0, 0.5, 0) | 2.8958 | 3.2813 | 3.2813 | 6.6977 | 6.6977 | 7.1076 |
| (0.375, 0.5, 0.333) | 3.2121 | 3.2627 | 3.2801 | 6.7050 | 6.7350 | 6.9661 |
| (0.125, 0.083, 0.5) | 2.8345 | 3.0548 | 3.0944 | 6.4242 | 6.4663 | 6.9955 |
| (0.438, 0.5, 0.25) | 3.2325 | 3.2557 | 3.2748 | 6.6884 | 6.7173 | 6.8545 |
| (0.5, 0.417, −0.333) | 3.2515 | 3.2744 | 3.2744 | 6.8218 | 6.8218 | 6.8677 |
| (0.5, 0.417, 0.333) | 3.2503 | 3.2711 | 3.2711 | 6.8188 | 6.8188 | 6.8643 |
| (0.125, 0, 0.5) | 2.8140 | 3.0475 | 3.0881 | 6.4315 | 6.4421 | 7.0154 |
| (0.438, 0.333, 0.5) | 3.2117 | 3.2557 | 3.2703 | 6.7303 | 6.8224 | 6.9128 |
| (0, 0.167, 0.417) | 2.8165 | 3.1005 | 3.1059 | 6.4319 | 6.5104 | 7.0052 |
| (0.438, 0.417, −0.25) | 3.2201 | 3.2531 | 3.2696 | 6.6742 | 6.7059 | 6.8386 |
| (0.125, 0.167, 0.5) | 2.8774 | 3.0775 | 3.1141 | 6.4333 | 6.5064 | 6.9826 |
| (0.438, 0.333, 0.417) | 3.2136 | 3.2532 | 3.2676 | 6.7115 | 6.8034 | 6.8982 |
| (0.438, 0.333, −0.417) | 3.2061 | 3.2531 | 3.2675 | 6.7345 | 6.8178 | 6.9115 |
| (0.5, 0.5, 0.25) | 3.2430 | 3.2642 | 3.2642 | 6.7614 | 6.7614 | 6.7978 |
| (0, 0.25, 0.5) | 2.8369 | 3.1404 | 3.1499 | 6.4387 | 6.5139 | 6.9599 |
| (0, 0.5, 0.167) | 2.8972 | 3.2564 | 3.2634 | 6.7024 | 6.7605 | 6.9477 |
| (0.438, 0.417, 0.25) | 3.2232 | 3.2470 | 3.2630 | 6.6686 | 6.7246 | 6.8458 |
| (0, 0.25, −0.417) | 2.8435 | 3.1574 | 3.1660 | 6.4395 | 6.4985 | 6.9171 |
| (0.125, 0.083, −0.417) | 2.8387 | 3.0620 | 3.0998 | 6.4398 | 6.4757 | 6.9799 |
| (0.062, 0.167, 0.417) | 2.8356 | 3.0893 | 3.1094 | 6.4402 | 6.5216 | 7.0126 |
| (0.375, 0.333, 0.5) | 3.1644 | 3.2511 | 3.2606 | 6.6407 | 6.7646 | 6.9224 |
| (0.125, 0.167, −0.417) | 2.8767 | 3.0892 | 3.1240 | 6.4418 | 6.5047 | 6.9489 |
| (0.125, 0.5, 0) | 2.9364 | 3.2425 | 3.2597 | 6.6970 | 6.7139 | 7.0495 |
| (0.438, 0.333, 0.333) | 3.2115 | 3.2460 | 3.2589 | 6.6799 | 6.7649 | 6.8642 |
| (0.438, 0.333, −0.333) | 3.1969 | 3.2451 | 3.2588 | 6.7040 | 6.7717 | 6.8775 |
| (0.375, 0.167, 0) | 3.1129 | 3.1416 | 3.1552 | 6.4436 | 6.5297 | 6.6798 |
| (0.5, 0.417, −0.25) | 3.2346 | 3.2571 | 3.2571 | 6.7376 | 6.7376 | 6.7895 |
| (0.062, 0.25, 0.5) | 2.8652 | 3.1307 | 3.1498 | 6.4459 | 6.5246 | 6.9660 |
| (0.125, 0.083, 0.417) | 2.8360 | 3.0552 | 3.0933 | 6.4472 | 6.5022 | 7.0251 |
| (0.062, 0.25, −0.417) | 2.8629 | 3.1468 | 3.1647 | 6.4479 | 6.5109 | 6.9210 |
| (0.5, 0.417, 0.25) | 3.2358 | 3.2542 | 3.2542 | 6.7529 | 6.7529 | 6.7940 |
| (0, 0.333, 0) | 2.8927 | 3.2514 | 3.2538 | 6.5257 | 6.7118 | 7.1356 |
| (0, 0.333, −0.167) | 2.8849 | 3.2490 | 3.2534 | 6.5450 | 6.7149 | 6.8329 |
| (0.5, 0.333, 0.5) | 3.2316 | 3.2533 | 3.2533 | 6.8331 | 6.8331 | 6.8848 |
| (0.125, 0, 0.417) | 2.8211 | 3.0510 | 3.0899 | 6.4492 | 6.4670 | 7.0144 |
| (0.5, 0.333, 0.417) | 3.2324 | 3.2528 | 3.2528 | 6.8116 | 6.8116 | 6.8674 |
| (0.375, 0.083, 0) | 3.1078 | 3.1338 | 3.1483 | 6.4502 | 6.5091 | 6.6660 |
| (0.375, 0.25, 0) | 3.1204 | 3.1520 | 3.1644 | 6.4507 | 6.5482 | 6.7079 |
| (0.375, 0.333, −0.333) | 3.1484 | 3.2418 | 3.2503 | 6.6400 | 6.7443 | 6.9177 |
| (0.5, 0.333, −0.417) | 3.2272 | 3.2496 | 3.2496 | 6.8282 | 6.8282 | 6.8801 |
| (0.375, 0.167, −0.083) | 3.0932 | 3.1464 | 3.1544 | 6.4530 | 6.5447 | 6.6940 |
| (0.5, 0.333, 0.333) | 3.2295 | 3.2478 | 3.2478 | 6.7715 | 6.7715 | 6.8282 |
| (0, 0.083, −0.333) | 2.8169 | 3.1096 | 3.1172 | 6.4561 | 6.4868 | 6.9322 |
| (0, 0.167, −0.333) | 2.8309 | 3.1422 | 3.1510 | 6.4562 | 6.5047 | 6.8517 |
| (0.312, 0.167, 0) | 3.0603 | 3.1107 | 3.1318 | 6.4581 | 6.5945 | 6.7404 |
| (0.375, 0, 0) | 3.1059 | 3.1313 | 3.1458 | 6.4583 | 6.4965 | 6.6624 |
| (0.438, 0.333, 0.25) | 3.2053 | 3.2339 | 3.2438 | 6.6316 | 6.7077 | 6.8090 |
| (0.375, 0.083, −0.083) | 3.0946 | 3.1365 | 3.1473 | 6.4586 | 6.5259 | 6.6811 |
| (0.438, 0.333, −0.25) | 3.1835 | 3.2309 | 3.2434 | 6.6369 | 6.6941 | 6.8041 |
| (0.125, 0.5, 0.167) | 2.9462 | 3.2237 | 3.2432 | 6.7172 | 6.7641 | 6.9629 |
| (0.188, 0.083, 0.5) | 2.8735 | 3.0553 | 3.0999 | 6.4599 | 6.5146 | 6.9583 |
| (0.375, 0.333, 0.333) | 3.1657 | 3.2346 | 3.2421 | 6.6205 | 6.7381 | 6.9162 |
| (0.438, 0.417, −0.167) | 3.1971 | 3.2276 | 3.2419 | 6.5966 | 6.6312 | 6.7619 |
| (0, 0, 0.333) | 2.8135 | 3.0923 | 3.0967 | 6.4603 | 6.4882 | 6.9943 |
| (0.375, 0.25, −0.083) | 3.0958 | 3.1640 | 3.1680 | 6.4609 | 6.5594 | 6.7182 |
| (0.5, 0.333, −0.333) | 3.2186 | 3.2412 | 3.2412 | 6.7811 | 6.7811 | 6.8409 |
| (0.375, 0.167, 0.083) | 3.1233 | 3.1462 | 3.1648 | 6.4619 | 6.5461 | 6.7005 |
| (0.125, 0.167, 0.417) | 2.8754 | 3.0736 | 3.1093 | 6.4622 | 6.5531 | 7.0199 |
| (0.312, 0.167, −0.083) | 3.0443 | 3.1161 | 3.1321 | 6.4622 | 6.6071 | 6.7512 |
| (0.5, 0.5, 0.167) | 3.2199 | 3.2385 | 3.2385 | 6.6893 | 6.6893 | 6.7179 |
| (0.188, 0.167, 0.5) | 2.9298 | 3.0737 | 3.1160 | 6.4639 | 6.5549 | 6.9564 |
| (0.5, 0.333, 0.25) | 3.2225 | 3.2381 | 3.2381 | 6.7145 | 6.7145 | 6.7696 |
| (0.438, 0.167, 0) | 3.1538 | 3.1656 | 3.1764 | 6.4641 | 6.5244 | 6.6016 |
| (0.125, 0.25, 0.5) | 2.9193 | 3.1124 | 3.1446 | 6.4648 | 6.5545 | 6.9754 |
| (0.312, 0.25, 0) | 3.0726 | 3.1245 | 3.1498 | 6.4648 | 6.6202 | 6.7659 |
| (0.438, 0.083, 0) | 3.1494 | 3.1605 | 3.1713 | 6.4654 | 6.5098 | 6.5890 |
| (0.062, 0.167, −0.333) | 2.8322 | 3.1305 | 3.1483 | 6.4659 | 6.5187 | 6.8576 |
| (0.375, 0.083, 0.083) | 3.1113 | 3.1389 | 3.1552 | 6.4662 | 6.5210 | 6.6822 |
| (0.062, 0.083, −0.333) | 2.8158 | 3.0975 | 3.1162 | 6.4663 | 6.4995 | 6.9381 |
| (0.438, 0.25, 0.417) | 3.1787 | 3.2256 | 3.2356 | 6.6552 | 6.7516 | 6.8238 |
| (0.125, 0.333, 0) | 2.9060 | 3.2166 | 3.2339 | 6.5377 | 6.7412 | 7.0845 |
| (0.312, 0.25, −0.083) | 3.0603 | 3.1335 | 3.1524 | 6.4683 | 6.6274 | 6.7719 |
| (0.188, 0, 0.5) | 2.8404 | 3.0494 | 3.0948 | 6.4685 | 6.4906 | 6.9695 |
| (0.438, 0, 0) | 3.1474 | 3.1592 | 3.1693 | 6.4690 | 6.5022 | 6.5862 |
| (0.438, 0.25, 0.333) | 3.1854 | 3.2250 | 3.2331 | 6.6310 | 6.7202 | 6.8005 |
| (0.5, 0.417, −0.167) | 3.2115 | 3.2329 | 3.2329 | 6.6589 | 6.6589 | 6.7103 |
| (0.375, 0, 0.083) | 3.1009 | 3.1351 | 3.1484 | 6.4695 | 6.5107 | 6.6771 |
| (0.438, 0.25, 0.5) | 3.1684 | 3.2215 | 3.2326 | 6.6695 | 6.7678 | 6.8339 |
| (0.125, 0.333, −0.167) | 2.9099 | 3.2128 | 3.2322 | 6.5583 | 6.7554 | 6.8737 |
| (0, 0.167, 0) | 2.8717 | 3.1800 | 3.1821 | 6.4718 | 6.6555 | 7.0832 |
| (0.375, 0.25, 0.083) | 3.1362 | 3.1549 | 3.1745 | 6.4722 | 6.5708 | 6.7347 |
| (0.312, 0.083, 0) | 3.0530 | 3.0987 | 3.1180 | 6.4724 | 6.5590 | 6.7351 |
| (0.188, 0.167, −0.417) | 2.9308 | 3.0791 | 3.1202 | 6.4730 | 6.5566 | 6.9289 |
| (0.375, 0.333, 0) | 3.1282 | 3.1590 | 3.1713 | 6.4734 | 6.5631 | 6.7466 |
| (0, 0.25, −0.083) | 2.8796 | 3.2271 | 3.2284 | 6.4794 | 6.6833 | 6.9524 |
| (0, 0.25, 0.417) | 2.8389 | 3.1309 | 3.1393 | 6.4742 | 6.5726 | 6.9909 |
| (0.5, 0.333, −0.25) | 3.2055 | 3.2277 | 3.2277 | 6.7019 | 6.7019 | 6.7677 |
| (0.438, 0.25, 0) | 3.1595 | 3.1745 | 3.1832 | 6.4747 | 6.5413 | 6.6276 |
| (0.188, 0.083, −0.417) | 2.8794 | 3.0574 | 3.1009 | 6.4748 | 6.5255 | 6.9473 |
| (0, 0.25, 0) | 2.8825 | 3.2199 | 3.2210 | 6.4753 | 6.6762 | 7.1152 |
| (0, 0.5, 0.333) | 2.8989 | 3.2180 | 3.2263 | 6.6654 | 6.7274 | 6.8803 |
| (0.438, 0.25, −0.417) | 3.1572 | 3.2143 | 3.2260 | 6.6743 | 6.7682 | 6.8386 |
| (0.062, 0.167, 0) | 2.8577 | 3.1706 | 3.1787 | 6.4769 | 6.6650 | 7.0946 |
| (0.312, 0.083, −0.083) | 3.0410 | 3.1020 | 3.1185 | 6.4773 | 6.5764 | 6.7458 |
| (0.062, 0.25, −0.083) | 2.8693 | 3.2160 | 3.2248 | 6.4837 | 6.6933 | 6.9643 |
| (0.438, 0.083, −0.083) | 3.1384 | 3.1590 | 3.1671 | 6.4777 | 6.5254 | 6.6066 |
| (0.438, 0.167, −0.083) | 3.1376 | 3.1629 | 3.1711 | 6.4777 | 6.5397 | 6.6184 |
| (0.438, 0.25, 0.25) | 3.1865 | 3.2184 | 3.2242 | 6.5911 | 6.6716 | 6.7565 |
| (0.5, 0.25, 0.333) | 3.2082 | 3.2239 | 3.2239 | 6.7141 | 6.7141 | 6.7715 |
| (0.5, 0.333, 0.167) | 3.2110 | 3.2236 | 3.2236 | 6.6491 | 6.6491 | 6.7049 |
| (0.375, 0.5, 0.167) | 3.1778 | 3.2082 | 3.2234 | 6.5856 | 6.6278 | 6.8457 |
| (0, 0.167, 0.333) | 2.8327 | 3.1051 | 3.1077 | 6.4790 | 6.5801 | 7.0551 |
| (0.438, 0.083, 0.083) | 3.1542 | 3.1669 | 3.1780 | 6.4797 | 6.5223 | 6.6043 |
| (0.062, 0.25, 0) | 2.8720 | 3.2094 | 3.2179 | 6.4800 | 6.6856 | 7.1219 |
| (0.438, 0.333, −0.167) | 3.1667 | 3.2118 | 3.2218 | 6.5632 | 6.6175 | 6.7266 |
| (0.062, 0.25, 0.417) | 2.8677 | 3.1218 | 3.1404 | 6.4807 | 6.5825 | 6.9968 |
| (0.312, 0.167, 0.083) | 3.0654 | 3.1134 | 3.1383 | 6.4807 | 6.6126 | 6.7611 |
| (0.5, 0.25, 0.417) | 3.2035 | 3.2212 | 3.2212 | 6.7455 | 6.7455 | 6.8010 |
| (0.438, 0.167, 0.083) | 3.1654 | 3.1740 | 3.1871 | 6.4810 | 6.5416 | 6.6203 |
| (0, 0.25, −0.333) | 2.8530 | 3.1791 | 3.1863 | 6.4811 | 6.5370 | 6.8108 |
| (0.5, 0.25, 0.25) | 3.2074 | 3.2210 | 3.2210 | 6.6667 | 6.6667 | 6.7248 |
| (0.438, 0, 0.083) | 3.1443 | 3.1615 | 3.1703 | 6.4816 | 6.5154 | 6.6018 |
| (0.188, 0.083, 0.417) | 2.8755 | 3.0558 | 3.0995 | 6.4817 | 6.5488 | 6.9740 |
| (0.25, 0.167, 0) | 2.9947 | 3.1032 | 3.1288 | 6.4836 | 6.6921 | 6.7958 |
| (0.375, 0.333, −0.083) | 3.1118 | 3.1776 | 3.1828 | 6.4836 | 6.5709 | 6.7551 |
| (0, 0.167, 0.083) | 2.8690 | 3.1652 | 3.1668 | 6.4851 | 6.6568 | 7.1792 |
| (0.438, 0.25, −0.333) | 3.1468 | 3.2048 | 3.2169 | 6.6531 | 6.7357 | 6.8229 |
| (0.188, 0, 0.417) | 2.8526 | 3.0504 | 3.0948 | 6.4863 | 6.5139 | 6.9694 |
| (0.375, 0.167, −0.167) | 3.0698 | 3.1531 | 3.1612 | 6.4873 | 6.5867 | 6.7412 |
| (0.5, 0.25, 0.5) | 3.1951 | 3.2144 | 3.2144 | 6.7630 | 6.7630 | 6.8154 |
| (0.125, 0.167, 0) | 2.8510 | 3.1493 | 3.1648 | 6.4881 | 6.6888 | 7.1016 |
| (0.125, 0.5, 0.333) | 2.9635 | 3.1905 | 3.2138 | 6.6844 | 6.7393 | 6.8898 |
| (0.438, 0.25, −0.083) | 3.1417 | 3.1766 | 3.1829 | 6.4885 | 6.5536 | 6.6414 |
| (0, 0.167, −0.083) | 2.8686 | 3.1839 | 3.1875 | 6.4890 | 6.6818 | 6.9311 |
| (0.188, 0.25, 0.5) | 2.9851 | 3.1029 | 3.1417 | 6.4890 | 6.5986 | 6.9624 |
| (0, 0.333, −0.333) | 2.8764 | 3.2080 | 3.2131 | 6.5358 | 6.5958 | 6.8151 |
| (0.125, 0.167, −0.333) | 2.8723 | 3.1063 | 3.1369 | 6.4897 | 6.5573 | 6.8703 |
| (0.438, 0.5, 0.083) | 3.1861 | 3.2002 | 3.2122 | 6.5665 | 6.5939 | 6.7273 |
| (0.188, 0.167, 0.417) | 2.9271 | 3.0720 | 3.1137 | 6.4902 | 6.5993 | 6.9806 |
| (0.062, 0.25, −0.333) | 2.8593 | 3.1680 | 3.1836 | 6.4903 | 6.5513 | 6.8159 |
| (0.312, 0.25, 0.083) | 3.0794 | 3.1263 | 3.1543 | 6.4905 | 6.6440 | 6.7928 |

BoltzTraP2 returned 3.3153 eV for the valence band's top and 6.3869 eV for the conduction band's bottom. Their difference is a gap of 3.072 eV, against 3.107 eV in the run that relaxed the cell, which had rVV10 and other settings, and no spin–orbit coupling. A semilocal gap is too narrow, and a hybrid functional widens it by mixing in exact exchange. In separate runs in our DFT code, the dielectric-dependent hybrid of r²SCAN made this state's gap 1.542 eV wider than r²SCAN did, so for transport the two sides were moved that much further apart. That matters only for carriers that heat excites across it, and leaves the masses as they are.

A series can swing between its points, so 40 further k-points beside the edges were calculated and kept out of the fit:

| k | V1 calculated | V1 fitted | C1 calculated | C1 fitted |
| --- | --- | --- | --- | --- |
| (0.009, −0.005, −0.493) | 3.0819 | 3.0806 | 6.3941 | 6.3953 |
| (0.006, 0.026, 0.481) | 3.0820 | 3.0811 | 6.3912 | 6.3949 |
| (−0.024, 0.016, −0.453) | 3.0863 | 3.0849 | 6.4000 | 6.3993 |
| (−0.044, 0.068, 0.462) | 3.0895 | 3.0887 | 6.3979 | 6.3991 |
| (0.009, 0.162, −0.493) | 3.1149 | 3.1148 | 6.3990 | 6.3990 |
| (0.006, 0.193, 0.481) | 3.1228 | 3.1227 | 6.4153 | 6.4157 |
| (−0.024, 0.183, −0.453) | 3.1310 | 3.1308 | 6.4056 | 6.4060 |
| (−0.044, 0.235, 0.462) | 3.1385 | 3.1383 | 6.4462 | 6.4466 |
| (0.009, 0.495, 0.007) | 3.2816 | 3.2811 | 6.6943 | 6.6974 |
| (0.006, −0.474, −0.019) | 3.2801 | 3.2796 | 6.6769 | 6.6922 |
| (−0.024, −0.484, 0.047) | 3.2810 | 3.2797 | 6.6776 | 6.6910 |
| (−0.044, −0.432, −0.038) | 3.2713 | 3.2701 | 6.6406 | 6.6618 |
| (0.134, −0.005, −0.493) | 3.0884 | 3.0882 | 6.4364 | 6.4365 |
| (0.131, 0.026, 0.481) | 3.0888 | 3.0887 | 6.4337 | 6.4349 |
| (0.101, 0.016, −0.453) | 3.0893 | 3.0898 | 6.4245 | 6.4237 |
| (0.081, 0.068, 0.462) | 3.0911 | 3.0917 | 6.4095 | 6.4104 |
| (0.134, 0.162, −0.493) | 3.1129 | 3.1127 | 6.4355 | 6.4354 |
| (0.131, 0.193, 0.481) | 3.1208 | 3.1207 | 6.4477 | 6.4481 |
| (0.101, 0.183, −0.453) | 3.1276 | 3.1277 | 6.4264 | 6.4265 |
| (0.081, 0.235, 0.462) | 3.1378 | 3.1380 | 6.4542 | 6.4546 |
| (0.384, 0.162, 0.007) | 3.1590 | 3.1593 | 6.4446 | 6.4433 |
| (0.381, 0.193, −0.019) | 3.1596 | 3.1597 | 6.4441 | 6.4432 |
| (0.351, 0.183, 0.047) | 3.1514 | 3.1510 | 6.4543 | 6.4561 |
| (0.331, 0.235, −0.038) | 3.1493 | 3.1490 | 6.4538 | 6.4554 |
| (0.384, 0.495, 0.341) | 3.2858 | 3.2869 | 6.7124 | 6.7108 |
| (0.381, −0.474, 0.315) | 3.2795 | 3.2805 | 6.7023 | 6.6981 |
| (0.351, −0.484, 0.381) | 3.2746 | 3.2697 | 6.7150 | 6.7126 |
| (0.331, −0.432, 0.295) | 3.2381 | 3.2360 | 6.6619 | 6.6706 |
| (0.384, 0.495, −0.493) | 3.3029 | 3.3044 | 6.7491 | 6.7464 |
| (0.381, −0.474, 0.481) | 3.3008 | 3.3018 | 6.7411 | 6.7403 |
| (0.351, −0.484, −0.453) | 3.2816 | 3.2762 | 6.7040 | 6.7119 |
| (0.331, −0.432, 0.462) | 3.2617 | 3.2535 | 6.6645 | 6.6782 |
| (−0.491, 0.495, 0.341) | 3.2881 | 3.2853 | 6.8345 | 6.8420 |
| (−0.493, −0.474, 0.315) | 3.2823 | 3.2801 | 6.8142 | 6.8185 |
| (0.476, −0.484, 0.381) | 3.2995 | 3.2946 | 6.8488 | 6.8603 |
| (0.456, −0.432, 0.295) | 3.2828 | 3.2798 | 6.7442 | 6.7506 |
| (−0.491, 0.495, −0.493) | 3.3029 | 3.2998 | 6.9095 | 6.9189 |
| (−0.493, −0.474, 0.481) | 3.3006 | 3.2983 | 6.9092 | 6.9167 |
| (0.476, −0.484, −0.453) | 3.3058 | 3.3008 | 6.8771 | 6.8933 |
| (0.456, −0.432, 0.462) | 3.3036 | 3.3004 | 6.8337 | 6.8443 |

Over all the bands, weighted by how near each level is to its edge, the root mean square miss is 3.4 meV. The series overshoots the calculated edges by 2 meV at most.

### Valleys and band edges

A valley is a minimum of a band's distance from the gap. Minima with a barrier of under 15 meV between them count as one valley, which is placed at a point of symmetry if it holds one, and its depth is that of its lowest point. These lie within 0.3 eV of their edge. Copies are those that symmetry makes, less any that are joined in that way, and more copies or bands hold more carriers at the same energy. Each band here holds one electron to a cell, since the two spins are counted apart.

| Carriers | k | Depth (eV) | Copies | Bands |
| --- | --- | --- | --- | --- |
| holes | (−0.417, 0.5, 0.5) | 0.000 | 2 | 1 |
| holes | (0.5, 0.5, 0.5) | 0.016 | 1 | 1 |
| holes | (0, 0.5, 0) | 0.034 | 1 | 2 |
| holes | (0.5, 0.5, 0.5) | 0.039 | 1 | 2 |
| holes | (−0.389, 0.5, 0) | 0.218 | 2 | 1 |
| holes | (0.375, 0.5, 0) | 0.234 | 2 | 1 |
| holes | (0.5, 0.5, 0) | 0.277 | 1 | 2 |
| electrons | (0, 0, 0.5) | 0.000 | 1 | 2 |
| electrons | (−0.389, 0.167, −0.021) | 0.055 | 2 | 1 |
| electrons | (−0.389, 0, 0) | 0.107 | 2 | 1 |
| electrons | (0.5, 0, 0) | 0.158 | 1 | 2 |

The highest valence band is 0.23 eV wide among the calculated points, and the lowest conduction band 0.53 eV.

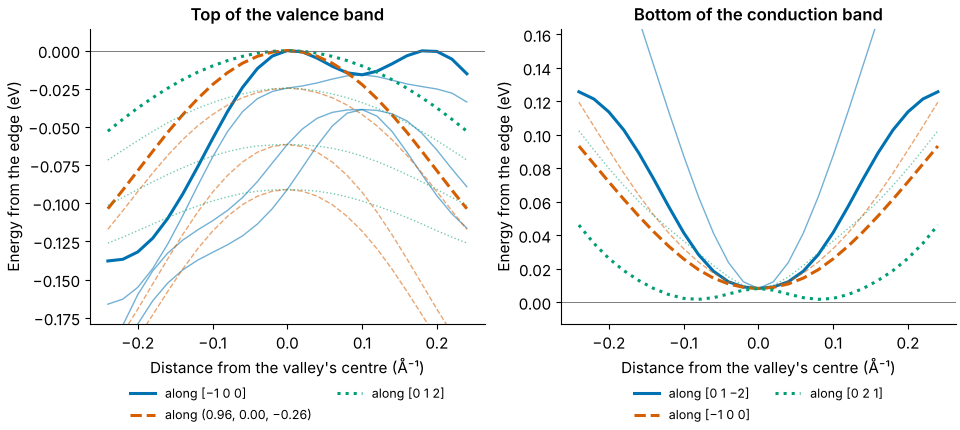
The interpolated bands of BaSrHgPbO4 (S161) near each edge, in r²SCAN with spin–orbit coupling, along the three principal axes of that side's conductivity. Thick lines are the band at the edge, and thin ones any of the next three that come into view. The two panels have their own scales.

The band at the holes' edge, in eV from that edge, through k = (−0.417, 0.5, 0.5):

| Distance (Å⁻¹) | Along [−1 0 0] | Along (0.96, 0.00, −0.26) | Along [0 1 2] |
| --- | --- | --- | --- |
| −0.24 | −0.1378 | −0.1036 | −0.0528 |
| −0.22 | −0.1367 | −0.0914 | −0.0450 |
| −0.20 | −0.1319 | −0.0787 | −0.0376 |
| −0.18 | −0.1229 | −0.0660 | −0.0309 |
| −0.16 | −0.1100 | −0.0536 | −0.0247 |
| −0.14 | −0.0941 | −0.0421 | −0.0191 |
| −0.12 | −0.0763 | −0.0316 | −0.0142 |
| −0.10 | −0.0578 | −0.0223 | −0.0101 |
| −0.08 | −0.0400 | −0.0145 | −0.0066 |
| −0.06 | −0.0242 | −0.0083 | −0.0038 |
| −0.04 | −0.0118 | −0.0038 | −0.0017 |
| −0.02 | −0.0036 | −0.0010 | −0.0005 |
| 0.00 | 0.0000 | 0.0000 | 0.0000 |
| 0.02 | −0.0009 | −0.0010 | −0.0005 |
| 0.04 | −0.0050 | −0.0038 | −0.0017 |
| 0.06 | −0.0103 | −0.0083 | −0.0038 |
| 0.08 | −0.0146 | −0.0145 | −0.0066 |
| 0.10 | −0.0159 | −0.0223 | −0.0101 |
| 0.12 | −0.0135 | −0.0316 | −0.0142 |
| 0.14 | −0.0087 | −0.0421 | −0.0191 |
| 0.16 | −0.0034 | −0.0536 | −0.0247 |
| 0.18 | −0.0002 | −0.0660 | −0.0309 |
| 0.20 | −0.0006 | −0.0787 | −0.0376 |
| 0.22 | −0.0056 | −0.0914 | −0.0450 |
| 0.24 | −0.0152 | −0.1036 | −0.0528 |

Its rise is its mean move away from the gap at ±0.04 Å⁻¹, and a parabola has m/mₑ = 3.81 eV Å² × k² over that rise. These masses are the fitted series' at this one point, and the next section's average over all the warm carriers. A rise that is smaller than the fit's miss of 3.4 meV gives only a rough one.

| Along | Rise (meV) | Mass (mₑ) |
| --- | --- | --- |
| [−1 0 0] | 8.40 | 0.73 |
| (0.96, 0.00, −0.26) | 3.80 | 1.6 |
| [0 1 2] | 1.70 | 3.6 |

The band at the electrons' edge, in eV from that edge, through k = (0, 0, 0.5):

| Distance (Å⁻¹) | Along [0 1 −2] | Along [−1 0 0] | Along [0 2 1] |
| --- | --- | --- | --- |
| −0.24 | 0.1257 | 0.0933 | 0.0461 |
| −0.22 | 0.1214 | 0.0826 | 0.0352 |
| −0.20 | 0.1137 | 0.0719 | 0.0262 |
| −0.18 | 0.1029 | 0.0615 | 0.0189 |
| −0.16 | 0.0892 | 0.0515 | 0.0130 |
| −0.14 | 0.0736 | 0.0421 | 0.0082 |
| −0.12 | 0.0572 | 0.0335 | 0.0046 |
| −0.10 | 0.0416 | 0.0259 | 0.0023 |
| −0.08 | 0.0284 | 0.0194 | 0.0017 |
| −0.06 | 0.0185 | 0.0144 | 0.0027 |
| −0.04 | 0.0122 | 0.0109 | 0.0049 |
| −0.02 | 0.0091 | 0.0089 | 0.0072 |
| 0.00 | 0.0082 | 0.0082 | 0.0082 |
| 0.02 | 0.0091 | 0.0089 | 0.0072 |
| 0.04 | 0.0122 | 0.0109 | 0.0049 |
| 0.06 | 0.0185 | 0.0144 | 0.0027 |
| 0.08 | 0.0284 | 0.0194 | 0.0017 |
| 0.10 | 0.0416 | 0.0259 | 0.0023 |
| 0.12 | 0.0572 | 0.0335 | 0.0046 |
| 0.14 | 0.0736 | 0.0421 | 0.0082 |
| 0.16 | 0.0892 | 0.0515 | 0.0130 |
| 0.18 | 0.1029 | 0.0615 | 0.0189 |
| 0.20 | 0.1137 | 0.0719 | 0.0262 |
| 0.22 | 0.1214 | 0.0826 | 0.0352 |
| 0.24 | 0.1257 | 0.0933 | 0.0461 |

Its rises and masses are found in the same way. A rise that is smaller than the fit's miss gives only a rough mass.

| Along | Rise (meV) | Mass (mₑ) |
| --- | --- | --- |
| [0 1 −2] | 4.00 | 1.5 |
| [−1 0 0] | 2.70 | 2.3 |
| [0 2 1] | −3.30 | bends towards the gap |

### Effective masses

The mass that counts for conduction averages over every valley and band that the carriers occupy. With one time τ between collisions, σ = ne²τ/m, so the calculated σ/τ and n give the tensor 1/m without any knowledge of τ.

For holes at 300 K, BoltzTraP2 returned these densities and conductivities, with σ/τ in 10¹⁶ S/(m s):

| Fermi level into the band (eV) | Holes per cm³ | xx | xy | xz | yy | yz | zz |
| --- | --- | --- | --- | --- | --- | --- | --- |
| −0.250 | 1.13×10¹⁶ | 0.0127 | 0.0000 | −0.0022 | 0.0151 | 0.0000 | 0.0053 |
| −0.230 | 2.44×10¹⁶ | 0.0276 | 0.0000 | −0.0047 | 0.0327 | 0.0000 | 0.0116 |
| −0.210 | 5.30×10¹⁶ | 0.0598 | 0.0000 | −0.0102 | 0.0708 | 0.0000 | 0.0251 |
| −0.190 | 1.15×10¹⁷ | 0.1295 | 0.0000 | −0.0222 | 0.1534 | 0.0000 | 0.0544 |
| −0.170 | 2.49×10¹⁷ | 0.2807 | 0.0000 | −0.0481 | 0.3325 | 0.0000 | 0.1179 |
| −0.150 | 5.39×10¹⁷ | 0.6082 | 0.0000 | −0.1042 | 0.7205 | 0.0000 | 0.2555 |
| −0.130 | 1.17×10¹⁸ | 1.3171 | 0.0000 | −0.2257 | 1.5603 | 0.0000 | 0.5533 |
| −0.110 | 2.53×10¹⁸ | 2.8493 | 0.0000 | −0.4887 | 3.3751 | 0.0000 | 1.1971 |
| −0.090 | 5.46×10¹⁸ | 6.1501 | 0.0000 | −1.0566 | 7.2834 | 0.0000 | 2.5839 |
| −0.070 | 1.18×10¹⁹ | 13.2107 | 0.0000 | −2.2774 | 15.6388 | 0.0000 | 5.5508 |
| −0.050 | 2.51×10¹⁹ | 28.0970 | 0.0000 | −4.8776 | 33.2366 | 0.0000 | 11.8071 |
| −0.030 | 5.29×10¹⁹ | 58.6068 | 0.0000 | −10.3117 | 69.2557 | 0.0000 | 24.6308 |

Between those rows, the 1.0×10¹⁷ holes per cm³ of a net doping of 10¹⁷ have this σ/τ, in the same unit:

```
    0.1128     0.0000    -0.0193
    0.0000     0.1336     0.0000
   -0.0193     0.0000     0.0474
```

Dividing by ne²/mₑ = 0.2818, also in that unit, gives 1/m in 1/mₑ:

```
    0.400     0.000    -0.069
    0.000     0.474     0.000
   -0.069     0.000     0.168
```

Its principal masses are 2.1 along [−1 0 0], 2.4 along (0.96, 0.00, −0.26) and 6.7 along [0 −1 −2]. The conductivity mass of grains side by side is their harmonic mean, 2.88 mₑ. The Fermi level lies 0.194 eV from the edge, inside the gap, where one parabolic band of free electrons would hold 1.40×10¹⁶ per cm³. The density-of-states mass is therefore (1.00×10¹⁷/1.40×10¹⁶)^(2/3) = 3.70 mₑ.

With four different tenths of the k-points left out of the fit, though never the two at the edges, the conductivity mass is 2.974, 2.884, 2.885 and 2.890. Its largest change, 0.097 mₑ, is taken as the error from the sampling.

For electrons at 300 K, BoltzTraP2 returned these densities and conductivities, with σ/τ in 10¹⁶ S/(m s):

| Fermi level into the band (eV) | Electrons per cm³ | xx | xy | xz | yy | yz | zz |
| --- | --- | --- | --- | --- | --- | --- | --- |
| −0.220 | 1.37×10¹⁶ | 0.0240 | 0.0000 | −0.0144 | 0.0176 | 0.0000 | 0.0335 |
| −0.200 | 2.97×10¹⁶ | 0.0520 | 0.0000 | −0.0313 | 0.0382 | 0.0000 | 0.0727 |
| −0.180 | 6.44×10¹⁶ | 0.1127 | 0.0000 | −0.0678 | 0.0829 | 0.0000 | 0.1575 |
| −0.160 | 1.39×10¹⁷ | 0.2443 | 0.0000 | −0.1469 | 0.1796 | 0.0000 | 0.3412 |
| −0.140 | 3.02×10¹⁷ | 0.5291 | 0.0000 | −0.3181 | 0.3890 | 0.0000 | 0.7391 |
| −0.120 | 6.54×10¹⁷ | 1.1452 | 0.0000 | −0.6884 | 0.8419 | 0.0000 | 1.5995 |
| −0.100 | 1.41×10¹⁸ | 2.4745 | 0.0000 | −1.4865 | 1.8196 | 0.0000 | 3.4553 |
| −0.080 | 3.05×10¹⁸ | 5.3270 | 0.0000 | −3.1964 | 3.9191 | 0.0000 | 7.4353 |
| −0.060 | 6.52×10¹⁸ | 11.3812 | 0.0000 | −6.8116 | 8.3815 | 0.0000 | 15.8703 |
| −0.040 | 1.38×10¹⁹ | 23.9507 | 0.0000 | −14.2568 | 17.6747 | 0.0000 | 33.3293 |
| −0.020 | 2.83×10¹⁹ | 49.0211 | 0.0000 | −28.8583 | 36.3232 | 0.0000 | 67.9310 |
| 0.000 | 5.60×10¹⁹ | 95.9672 | 0.0000 | −55.2962 | 71.6279 | 0.0000 | 131.9010 |

Between those rows, the 1.0×10¹⁷ electrons per cm³ of a net doping of 10¹⁷ have this σ/τ, in the same unit:

```
    0.1751     0.0000    -0.1053
    0.0000     0.1287     0.0000
   -0.1053     0.0000     0.2446
```

Dividing by ne²/mₑ = 0.2818, also in that unit, gives 1/m in 1/mₑ:

```
    0.621     0.000    -0.374
    0.000     0.457     0.000
   -0.374     0.000     0.868
```

Its principal masses are 0.88 along [0 1 −2], 2.2 along [−1 0 0] and 2.8 along [0 −2 −1]. The conductivity mass of grains side by side is their harmonic mean, 1.54 mₑ. The Fermi level lies 0.169 eV from the edge, inside the gap, where one parabolic band of free electrons would hold 3.69×10¹⁶ per cm³. The density-of-states mass is therefore (1.00×10¹⁷/3.69×10¹⁶)^(2/3) = 1.94 mₑ.

With four different tenths of the k-points left out of the fit, though never the two at the edges, the conductivity mass is 1.542, 1.544, 1.536 and 1.546. Its largest change, 0.0051 mₑ, is taken as the error from the sampling. BoltzTraP2's four fits and sums, for both carriers, took 25 s on 4 CPUs (AMD EPYC).

Hotter carriers reach further from the edge, where a band is no longer a parabola and other valleys begin:

| Carriers | T (K) | Lightest | Middle | Heaviest | Conductivity mass | Density-of-states mass |
| --- | --- | --- | --- | --- | --- | --- |
| holes | 300 | 2.11 | 2.39 | 6.69 | 2.88 | 3.70 |
| holes | 600 | 3.10 | 3.92 | 12.6 | 4.57 | 5.16 |
| holes | 900 | 3.95 | 5.44 | 18.1 | 6.09 | 5.62 |
| electrons | 300 | 0.878 | 2.19 | 2.85 | 1.54 | 1.94 |
| electrons | 600 | 1.36 | 2.63 | 3.16 | 2.10 | 2.70 |
| electrons | 900 | 1.86 | 3.02 | 3.84 | 2.65 | 3.09 |

### The undoped crystal

A band holds carriers as N = 2(m kT/2πħ²)^(3/2) levels at its edge would, with m the density-of-states mass above. Heat then excites nᵢ = √(N_c N_v) exp(−E_g/2kT) of each kind. The gap is 3.072 + 1.542 = 4.614 eV, with the correction from the dielectric-dependent hybrid of r²SCAN, and is kept at its value for atoms at rest. Hybrids differ in how much exact exchange they mix in, and so in the gap. In the calculation of this polymorph's optics, HSE06 widens it by 3.866 − 3.107 = 0.759 eV. That would multiply nᵢ at 300 K by exp((1.542 − 0.759) eV/2kT), which is about 3.8×10⁶, and shows how uncertain nᵢ is.

| T (K) | N_c (per cm³) | N_v (per cm³) | E_g/2kT | nᵢ (per cm³) | Fermi level above the valence top (eV) |
| --- | --- | --- | --- | --- | --- |
| 300 | 6.80×10¹⁹ | 1.79×10²⁰ | 89.23 | 1.95×10⁻¹⁹ | 2.319 |
| 600 | 3.15×10²⁰ | 8.31×10²⁰ | 44.62 | 21.5 | 2.332 |
| 900 | 7.08×10²⁰ | 1.74×10²¹ | 29.74 | 1.34×10⁸ | 2.342 |

### The Hall effect

With one kind of carrier alone, a Hall measurement gives n/r in place of the carriers' density n. With one time between collisions, the factor r is 1 for a single parabolic band, and departs from it where bands are warped or where light and heavy carriers conduct together. The sums were taken on a mesh of 99×75×75. For each carrier, S is the sum of v²(−∂f/∂E) along an axis, in 1/mₑ, and A is that of the slopes times the band's curvature in the plane of two axes, in 1/mₑ². For a field along axis 3, r₃ = A₁₂/(S₁S₂), and likewise for the others. None is given where the carriers would have to move along an axis with a mass over 3, since they would hop. A time that changes with energy would raise r. The fit and these sums took 59 s on 16 CPUs (Intel Xeon @ 2.80GHz).

For holes, axes 1, 2 and 3 lie along [−1 0 0], (0.96, 0.00, −0.26) and [0 1 2].

| T (K) | Per cm³ | S₁ | S₂ | S₃ | A₂₃ | A₁₃ | A₁₂ | r₃ |
| --- | --- | --- | --- | --- | --- | --- | --- | --- |
| 300 | 10¹⁷ | 0.4742 | 0.4190 | 0.1494 | 0.06537 | 0.08080 | 0.1958 | 0.99 |
| 300 | 10¹⁹ | 0.4723 | 0.4178 | 0.1488 | 0.06491 | 0.08007 | 0.1943 | 0.98 |
| 300 | 10²⁰ | 0.4577 | 0.4073 | 0.1431 | 0.06109 | 0.07435 | 0.1827 | 0.98 |
| 600 | 10¹⁷ | 0.3221 | 0.2552 | 0.07966 | 0.02865 | 0.03345 | 0.08576 | 1.04 |
| 600 | 10¹⁹ | 0.3217 | 0.2548 | 0.07948 | 0.02856 | 0.03333 | 0.08548 | 1.04 |
| 600 | 10²⁰ | 0.3182 | 0.2510 | 0.07790 | 0.02773 | 0.03226 | 0.08299 | 1.04 |
| 900 | 10¹⁷ | 0.2533 | 0.1838 | 0.05523 | 0.01849 | 0.02027 | 0.05079 | 1.09 |
| 900 | 10¹⁹ | 0.2531 | 0.1836 | 0.05516 | 0.01845 | 0.02023 | 0.05068 | 1.09 |
| 900 | 10²⁰ | 0.2514 | 0.1817 | 0.05449 | 0.01815 | 0.01984 | 0.04970 | 1.09 |

For electrons, axes 1, 2 and 3 lie along [0 1 −2], [1 0 0] and [0 −2 −1].

| T (K) | Per cm³ | S₁ | S₂ | S₃ | A₂₃ | A₁₃ | A₁₂ | r₁ | r₂ | r₃ |
| --- | --- | --- | --- | --- | --- | --- | --- | --- | --- | --- |
| 300 | 10¹⁷ | 1.138 | 0.4568 | 0.3512 | 0.1265 | 0.3979 | 0.5037 | 0.79 | 1.00 | 0.97 |
| 300 | 10¹⁹ | 1.130 | 0.4562 | 0.3515 | 0.1252 | 0.3938 | 0.4982 | 0.78 | 0.99 | 0.97 |
| 300 | 10²⁰ | 1.055 | 0.4513 | 0.3553 | 0.1152 | 0.3621 | 0.4544 | 0.72 | 0.97 | 0.95 |
| 600 | 10¹⁷ | 0.7316 | 0.3796 | 0.3191 | 0.06229 | 0.2024 | 0.2790 | 0.51 | 0.87 | 1.00 |
| 600 | 10¹⁹ | 0.7288 | 0.3791 | 0.3189 | 0.06185 | 0.2011 | 0.2775 | 0.51 | 0.87 | 1.00 |
| 600 | 10²⁰ | 0.7053 | 0.3745 | 0.3169 | 0.05812 | 0.1897 | 0.2646 | 0.49 | 0.85 | 1.00 |
| 900 | 10¹⁷ | 0.5338 | 0.3309 | 0.2656 | 0.03351 | 0.1073 | 0.1816 | 0.38 | 0.76 | 1.03 |
| 900 | 10¹⁹ | 0.5326 | 0.3306 | 0.2653 | 0.03333 | 0.1067 | 0.1810 | 0.38 | 0.76 | 1.03 |
| 900 | 10²⁰ | 0.5220 | 0.3281 | 0.2630 | 0.03172 | 0.1015 | 0.1756 | 0.37 | 0.75 | 1.02 |

### Limits

A mass's error bar is its largest change when a tenth of the k-points is left out of the fit. That covers the sampling alone, and not the functional or the model. Along [0 −1 −2] the holes' mass is over 3, so their motion that way would be by hopping, and band transport's values along it aren't to be believed. No Boltzmann mobility is given. It would need the static permittivity and the elastic constants of this cell from DFT. Whether the crystal can be doped is a question for its defects.

## Thermoelectric transport in BaSrHgPbO4 (S161)

The bands are VASP's, in r²SCAN, with a Hubbard U where the polymorph has one.

The values are those of state S161, which stands for the polymorph. The bands, and any rates of scattering, are those of the calculation of the carriers.

### From the bands alone

The Seebeck coefficient S is the mean entropy that a carrier takes with it, over its charge. It depends on how the time between collisions changes with energy, and not on its size, so with few carriers, all of one kind, the bands nearly settle it. Rigid bands are filled to each doping. Two simple models show how much it hangs on the scattering: one time for all carriers, and a rate in proportion to the density of states, as sound waves give. σ/τ is the conductivity for each second of that one time. A mean S is tr(σS)/tr σ, in which each direction counts by its conductivity, so off-diagonal terms can put it outside the three entries shown. The second model's rate can turn the sign of S, which is that model's doing and no prediction. Where heat excites about as many carriers as the doping gives, electrons and holes cancel in S, which then hangs on the gap and on the ratio of their times.

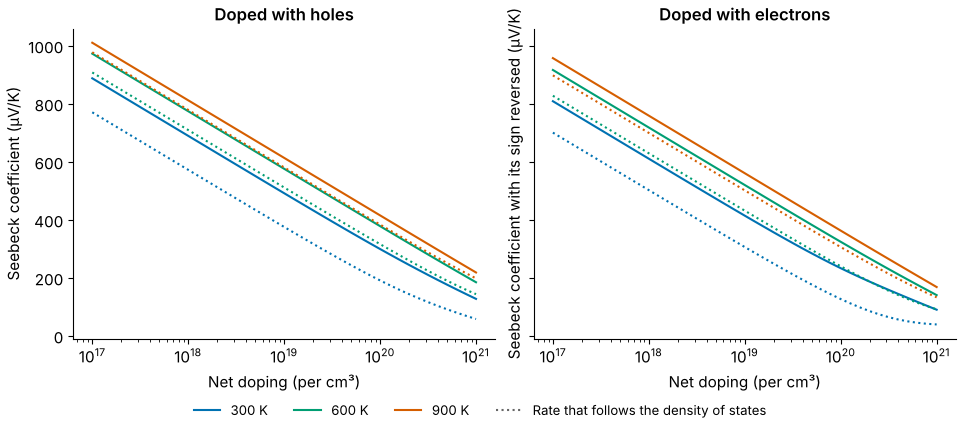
The Seebeck coefficient of BaSrHgPbO4 (S161) from its bands alone, for grains side by side. Solid lines give every carrier the same time between collisions, and dotted ones a rate of scattering in proportion to the density of states.

With holes, BoltzTraP2's sums give the following, with S in μV/K:

| T (K) | Net doping per cm³ | Fermi level into the band (eV) | S xx | S yy | S zz | Mean S | Mean S in the second model | σ/τ (S/(m s)) |
| --- | --- | --- | --- | --- | --- | --- | --- | --- |
| 300 | 10¹⁷ | −0.194 | +884 | +893 | +875 | +888 | +771 | 9.79×10¹⁴ |
| 300 | 3×10¹⁷ | −0.165 | +790 | +798 | +780 | +793 | +676 | 2.94×10¹⁵ |
| 300 | 10¹⁸ | −0.134 | +686 | +694 | +677 | +689 | +572 | 9.79×10¹⁵ |
| 300 | 3×10¹⁸ | −0.106 | +592 | +600 | +582 | +595 | +478 | 2.93×10¹⁶ |
| 300 | 10¹⁹ | −0.074 | +488 | +497 | +479 | +492 | +375 | 9.76×10¹⁶ |
| 300 | 3×10¹⁹ | −0.045 | +395 | +404 | +385 | +399 | +284 | 2.91×10¹⁷ |
| 300 | 10²⁰ | −0.012 | +296 | +306 | +284 | +299 | +191 | 9.47×10¹⁷ |
| 300 | 3×10²⁰ | +0.021 | +210 | +222 | +195 | +214 | +119 | 2.69×10¹⁸ |
| 300 | 10²¹ | +0.065 | +126 | +138 | +101 | +128 | +58 | 7.71×10¹⁸ |
| 600 | 10¹⁷ | −0.467 | +965 | +984 | +951 | +973 | +908 | 6.17×10¹⁴ |
| 600 | 3×10¹⁷ | −0.410 | +871 | +890 | +856 | +878 | +813 | 1.85×10¹⁵ |
| 600 | 10¹⁸ | −0.348 | +767 | +786 | +752 | +774 | +710 | 6.17×10¹⁵ |
| 600 | 3×10¹⁸ | −0.291 | +672 | +691 | +658 | +680 | +615 | 1.85×10¹⁶ |
| 600 | 10¹⁹ | −0.228 | +569 | +587 | +554 | +576 | +511 | 6.16×10¹⁶ |
| 600 | 3×10¹⁹ | −0.171 | +474 | +493 | +459 | +481 | +417 | 1.84×10¹⁷ |
| 600 | 10²⁰ | −0.108 | +371 | +390 | +356 | +378 | +316 | 6.08×10¹⁷ |
| 600 | 3×10²⁰ | −0.049 | +277 | +297 | +262 | +285 | +228 | 1.77×10¹⁸ |
| 600 | 10²¹ | +0.022 | +176 | +197 | +162 | +185 | +144 | 5.37×10¹⁸ |
| 900 | 10¹⁷ | −0.757 | +1002 | +1018 | +1001 | +1010 | +977 | 4.62×10¹⁴ |
| 900 | 3×10¹⁷ | −0.672 | +907 | +924 | +906 | +916 | +883 | 1.39×10¹⁵ |
| 900 | 10¹⁸ | −0.579 | +804 | +820 | +802 | +812 | +779 | 4.62×10¹⁵ |
| 900 | 3×10¹⁸ | −0.493 | +709 | +725 | +708 | +717 | +684 | 1.39×10¹⁶ |
| 900 | 10¹⁹ | −0.400 | +605 | +621 | +604 | +614 | +581 | 4.62×10¹⁶ |
| 900 | 3×10¹⁹ | −0.314 | +511 | +527 | +509 | +519 | +486 | 1.38×10¹⁷ |
| 900 | 10²⁰ | −0.220 | +407 | +423 | +406 | +415 | +384 | 4.58×10¹⁷ |
| 900 | 3×10²⁰ | −0.133 | +313 | +329 | +312 | +321 | +292 | 1.35×10¹⁸ |
| 900 | 10²¹ | −0.031 | +210 | +226 | +212 | +218 | +198 | 4.22×10¹⁸ |

With four different tenths of the k-points left out of the fit, the mean S at 300 K and 10¹⁹ holes per cm³ is +493.3, +491.6, +492.2 and +492.2.

With electrons, BoltzTraP2's sums give the following, with S in μV/K:

| T (K) | Net doping per cm³ | Fermi level into the band (eV) | S xx | S yy | S zz | Mean S | Mean S in the second model | σ/τ (S/(m s)) |
| --- | --- | --- | --- | --- | --- | --- | --- | --- |
| 300 | 10¹⁷ | −0.169 | −830 | −822 | −803 | −809 | −701 | 1.83×10¹⁵ |
| 300 | 3×10¹⁷ | −0.140 | −735 | −727 | −709 | −714 | −606 | 5.48×10¹⁵ |
| 300 | 10¹⁸ | −0.109 | −632 | −624 | −605 | −611 | −502 | 1.83×10¹⁶ |
| 300 | 3×10¹⁸ | −0.080 | −537 | −530 | −511 | −516 | −408 | 5.48×10¹⁶ |
| 300 | 10¹⁹ | −0.049 | −436 | −427 | −408 | −414 | −306 | 1.82×10¹⁷ |
| 300 | 3×10¹⁹ | −0.018 | −346 | −337 | −318 | −324 | −216 | 5.41×10¹⁷ |
| 300 | 10²⁰ | +0.018 | −256 | −245 | −225 | −233 | −127 | 1.75×10¹⁸ |
| 300 | 3×10²⁰ | +0.058 | −186 | −170 | −151 | −162 | −67 | 4.88×10¹⁸ |
| 300 | 10²¹ | +0.116 | −107 | −100 | −74 | −90 | −39 | 1.34×10¹⁹ |
| 600 | 10¹⁷ | −0.416 | −931 | −935 | −901 | −916 | −828 | 1.34×10¹⁵ |
| 600 | 3×10¹⁷ | −0.360 | −836 | −841 | −806 | −822 | −733 | 4.03×10¹⁵ |
| 600 | 10¹⁸ | −0.297 | −732 | −737 | −703 | −718 | −629 | 1.34×10¹⁶ |
| 600 | 3×10¹⁸ | −0.241 | −638 | −642 | −608 | −623 | −535 | 4.03×10¹⁶ |
| 600 | 10¹⁹ | −0.178 | −534 | −539 | −505 | −520 | −432 | 1.34×10¹⁷ |
| 600 | 3×10¹⁹ | −0.121 | −440 | −445 | −410 | −426 | −338 | 4.00×10¹⁷ |
| 600 | 10²⁰ | −0.056 | −337 | −343 | −309 | −324 | −240 | 1.31×10¹⁸ |
| 600 | 3×10²⁰ | +0.007 | −245 | −253 | −218 | −234 | −159 | 3.77×10¹⁸ |
| 600 | 10²¹ | +0.089 | −144 | −162 | −124 | −140 | −92 | 1.10×10¹⁹ |
| 900 | 10¹⁷ | −0.688 | −960 | −980 | −943 | −957 | −898 | 1.06×10¹⁵ |
| 900 | 3×10¹⁷ | −0.602 | −865 | −885 | −848 | −863 | −803 | 3.19×10¹⁵ |
| 900 | 10¹⁸ | −0.509 | −761 | −781 | −745 | −759 | −699 | 1.06×10¹⁶ |
| 900 | 3×10¹⁸ | −0.424 | −667 | −686 | −650 | −664 | −605 | 3.18×10¹⁶ |
| 900 | 10¹⁹ | −0.330 | −563 | −583 | −546 | −561 | −501 | 1.06×10¹⁷ |
| 900 | 3×10¹⁹ | −0.244 | −468 | −488 | −452 | −466 | −407 | 3.17×10¹⁷ |
| 900 | 10²⁰ | −0.149 | −365 | −385 | −349 | −363 | −306 | 1.05×10¹⁸ |
| 900 | 3×10²⁰ | −0.059 | −270 | −292 | −255 | −269 | −218 | 3.05×10¹⁸ |
| 900 | 10²¹ | +0.052 | −164 | −192 | −155 | −168 | −133 | 9.22×10¹⁸ |

With four different tenths of the k-points left out of the fit, the mean S at 300 K and 10¹⁹ electrons per cm³ is −414.3, −413.9, −414.5 and −414.9.

### Limits

The error bar on a Seebeck coefficient from the bands alone is its largest change when a tenth of the k-points is left out of the fit. That covers the sampling alone, and not the functional or the model. Along [0 −1 −2] the holes' mass is over 3, so their motion that way would be by hopping, and band transport's values along it aren't to be believed. No power factor is given. It would need the static permittivity and the elastic constants of this cell from DFT. The bands are taken as rigid, and as they are at 0 K. Whether the crystal can be doped so far, or survives these temperatures, isn't decided here.
